# Simulated properties of Eu3Nb4CrO16, polymorph S3

The nominal charges in Eu3Nb4CrO16 are Eu +3, Nb +5, Cr +3 and O -2. A structure search gave the polymorphs and their orderings their names. “The learned potential” is the interatomic potential of that search. Our DFT code, like VASP, is a plane-wave DFT code. r²SCAN+EpsX is a hybrid whose share of exact exchange is set by the crystal's calculated ε∞. These logs supplement a report on the compound, whose other calculations supply the inputs that aren't derived here.

S3, an ordered state, as partly relaxed in r²SCAN+rVV10 with no U, in fractional coordinates:
Cc; a 40.167, b 5.524, c 5.242, α 90.0, β 93.3, γ 90.0
Eu 4a 0.433 0.258 0.817
Eu 4a 0.063 0.750 0.967
Eu 4a 0.305 0.259 0.664
Nb 4a 0.129 0.188 0.066
Nb 4a 0.498 0.203 0.391
Nb 4a 0.369 0.201 0.241
Nb 4a 0.240 0.186 0.064
Cr 4a 0.184 0.356 0.564
O 4a 0.159 0.381 0.878
O 4a 0.467 0.419 0.509
O 4a 0.100 0.059 0.773
O 4a 0.028 0.556 0.663
O 4a 0.097 0.587 0.643
O 4a 0.030 0.082 0.777
O 4a 0.153 0.872 0.899
O 4a 0.468 0.941 0.622
O 4a 0.400 0.418 0.126
O 4a 0.209 0.380 0.249
O 4a 0.339 0.058 0.971
O 4a 0.269 0.061 0.356
O 4a 0.338 0.581 0.856
O 4a 0.271 0.587 0.486
O 4a 0.398 0.942 0.011
O 4a 0.215 0.872 0.230
Eu has 8 O at 2.32–2.52 Å; Nb has 6 O at 1.83–2.27 Å; Cr has 6 O at 1.93–2.00 Å.
By those neighbours, the Eu polyhedra share edges with one another and form sheets; the Nb polyhedra share edges with one another and form chains; the Cr polyhedra share edges with one another and form chains. All the bonds between cations and anions together form a three-dimensional network.

A calculation below may use another cell or other axes, or relax the structure again.

## Magnetism of Eu3Nb4CrO16, polymorph S3

These runs look for the magnetic ground state. They fix a Hubbard U, try several fillings of the open shells, and go on to compare spin orders where there are any to compare.

Starting structure, polymorph S3, from a relaxation in r²SCAN+rVV10 that didn't meet its tolerances
atoms  volume (Å³ an atom)
48     12.096

Our DFT code, linear response in r²SCAN+U, polymorph S3, in a first state, with U in = Cr 4.0 eV, Eu 4.0 eV, cell repeated 2×1×1
Crystal: 96 atoms, lattice volume = 1161.170 Å³
Cr (atom 32 and its equivalents): n₀ = 4.1697, χ₀ = -0.2011 eV⁻¹, χ = -0.1167 eV⁻¹, U = 3.601 eV
Cr (atom 33 and its equivalents): n₀ = 4.1697, χ₀ = -0.2011 eV⁻¹, χ = -0.1167 eV⁻¹, U = 3.601 eV
Eu (atom 42 and its equivalents): n₀ = 6.0914, χ₀ = -0.0486 eV⁻¹, χ = -0.0431 eV⁻¹, U = 2.627 eV
Eu (atom 43 and its equivalents): n₀ = 6.1253, χ₀ = -0.0733 eV⁻¹, χ = -0.0582 eV⁻¹, U = 3.527 eV
Eu (atom 44 and its equivalents): n₀ = 6.0914, χ₀ = -0.0486 eV⁻¹, χ = -0.0431 eV⁻¹, U = 2.627 eV
Eu (atom 45 and its equivalents): n₀ = 6.1253, χ₀ = -0.0733 eV⁻¹, χ = -0.0582 eV⁻¹, U = 3.526 eV
Eu (atom 46 and its equivalents): n₀ = 6.0901, χ₀ = -0.0493 eV⁻¹, χ = -0.0436 eV⁻¹, U = 2.673 eV
Eu (atom 47 and its equivalents): n₀ = 6.0901, χ₀ = -0.0493 eV⁻¹, χ = -0.0436 eV⁻¹, U = 2.672 eV

Our DFT code, linear response in r²SCAN+U, polymorph S3, in the lowest state of the search below, with U in = Cr 3.6 eV, Eu 2.94 eV, cell repeated 2×1×1
Crystal: 96 atoms, lattice volume = 1161.170 Å³
Cr (atom 32 and its equivalents): n₀ = 4.1813, χ₀ = -0.2049 eV⁻¹, χ = -0.1177 eV⁻¹, U = 3.615 eV
Cr (atom 33 and its equivalents): n₀ = 4.1813, χ₀ = -0.2049 eV⁻¹, χ = -0.1177 eV⁻¹, U = 3.615 eV
Eu (atom 42 and its equivalents): n₀ = 6.1117, χ₀ = -0.0629 eV⁻¹, χ = -0.0526 eV⁻¹, U = 3.138 eV
Eu (atom 43 and its equivalents): n₀ = 6.1523, χ₀ = -0.0950 eV⁻¹, χ = -0.0690 eV⁻¹, U = 3.972 eV
Eu (atom 44 and its equivalents): n₀ = 6.1117, χ₀ = -0.0629 eV⁻¹, χ = -0.0526 eV⁻¹, U = 3.138 eV
Eu (atom 45 and its equivalents): n₀ = 6.1523, χ₀ = -0.0949 eV⁻¹, χ = -0.0689 eV⁻¹, U = 3.971 eV
Eu (atom 46 and its equivalents): n₀ = 6.1110, χ₀ = -0.0651 eV⁻¹, χ = -0.0538 eV⁻¹, U = 3.222 eV
Eu (atom 47 and its equivalents): n₀ = 6.1110, χ₀ = -0.0651 eV⁻¹, χ = -0.0538 eV⁻¹, U = 3.221 eV

U by element, polymorph S3. The U used comes from the state before the last search, as the mean over that element's sites, and the last column is how far it moves when recalculated in that search's lowest state
element  U used (eV)  from             change (eV)
Cr       3.6          linear response  0.02
Eu       2.94         linear response  0.5

Occupation-matrix control in r²SCAN+U, polymorph S3, Cr with 3 electrons: 12 of 12 starts converged (the shell has 10 high-spin fillings), and the lowest 10 are listed. Heights are counted from the state that the search began with, which lies below them all
start                  above lowest (eV an ion)  gap (eV)  moments (μB)
↑ z2 xz yz, ↓ none     0.0005                    0.77      Cr +2.42,+2.42 Eu |m| 5.91 to 5.94
↑ z2 xz x2-y2, ↓ none  0.0005                    0.77      Cr +2.42,+2.42 Eu |m| 5.91 to 5.94
↑ xz yz xy, ↓ none     0.0006                    0.77      Cr +2.42,+2.42 Eu |m| 5.91 to 5.94
↑ yz x2-y2 xy, ↓ none  0.0006                    0.77      Cr +2.42,+2.42 Eu |m| 5.91 to 5.94
↑ xz yz x2-y2, ↓ none  0.0006                    0.76      Cr +2.42,+2.42 Eu |m| 5.91 to 5.94
↑ z2 x2-y2 xy, ↓ none  0.0006                    0.76      Cr +2.42,+2.42 Eu |m| 5.91 to 5.94
↑ z2 yz x2-y2, ↓ none  0.0006                    0.77      Cr +2.42,+2.42 Eu |m| 5.91 to 5.94
↑ z2 yz xy, ↓ none     0.0007                    0.76      Cr +2.42,+2.42 Eu |m| 5.91 to 5.94
↑ xz x2-y2 xy, ↓ none  0.0008                    0.76      Cr +2.42,+2.42 Eu |m| 5.91 to 5.94
↑ yz xy, ↓ xy          1.2578                    0.26      Cr +0.81,+0.81 Eu |m| 5.91 to 5.94

Occupation-matrix control in r²SCAN+U, polymorph S3, Eu with 6 electrons: 11 of 11 starts converged (its two orbital bases give 11 distinct high-spin fillings), and the lowest 10 are listed. Heights are counted from the state that the search began with, which lies below them all
start                                              above lowest (eV an ion)  gap (eV)  moments (μB)
↑ x3 y3 z3 x(y2-z2) y(z2-x2) z(x2-y2), ↓ none      0.0002                    0.76      Cr +2.42,+2.42 Eu |m| 5.91 to 5.94
↑ y3 z3 x(y2-z2) y(z2-x2) z(x2-y2) xyz, ↓ none     0.0002                    0.77      Cr +2.42,+2.42 Eu |m| 5.91 to 5.94
↑ x3 z3 x(y2-z2) y(z2-x2) z(x2-y2) xyz, ↓ none     0.0002                    0.77      Cr +2.42,+2.42 Eu |m| 5.91 to 5.94
↑ z3 xz2 yz2 z(x2-y2) xyz y(3x2-y2), ↓ none        0.0002                    0.77      Cr +2.42,+2.42 Eu |m| 5.91 to 5.94
↑ z3 yz2 z(x2-y2) xyz x(x2-3y2) y(3x2-y2), ↓ none  0.0002                    0.77      Cr +2.42,+2.42 Eu |m| 5.91 to 5.94
↑ x3 y3 z3 x(y2-z2) y(z2-x2) xyz, ↓ none           0.0002                    0.77      Cr +2.42,+2.42 Eu |m| 5.91 to 5.94
↑ z3 xz2 z(x2-y2) xyz x(x2-3y2) y(3x2-y2), ↓ none  0.0002                    0.77      Cr +2.42,+2.42 Eu |m| 5.91 to 5.94
↑ x3 y3 z3 x(y2-z2) z(x2-y2) xyz, ↓ none           0.0002                    0.77      Cr +2.42,+2.42 Eu |m| 5.91 to 5.94
↑ z3 xz2 yz2 z(x2-y2) xyz x(x2-3y2), ↓ none        0.0234                    0.61      Cr +2.42,+2.42 Eu |m| 5.90 to 5.94
↑ x3 y3 z3 y(z2-x2) z(x2-y2) xyz, ↓ none           0.0419                    0.59      Cr +2.42,+2.42 Eu |m| 5.89 to 5.94

U-ramping in r²SCAN+U, polymorph S3
share of U  E (eV)         gap (eV)
0           -114209.80796  0.024
0.1         -114203.04989  0.067
0.2         -114208.46237  0.028
0.4         -114207.23111  0.072
0.6         -114206.07351  0.161
0.8         -114204.96033  0.462
1           -114203.88316  0.776

The routes to the ground state at that U, polymorph S3. Each is named for its start, which the run is free to leave. The fillings tried have the nominal charge's count of electrons, or one within an electron of it. Where none of them beat the state that the search began with, an element's lowest filling is that state's
route                          E (eV)         gap (eV)  moments (μB)
lowest of all                  -114206.94768  0.785     Cr +2.42,+2.42 Eu -5.91,+5.94,+5.91,+5.94,+5.91,+5.91
each element's lowest filling  -114206.94639  0.766     Cr +2.42,+2.42 Eu +5.91,+5.94,+5.91,+5.94,+5.91,+5.91
Our code's search              -114206.94692  0.768     Cr +2.42,+2.42 Eu +5.91,+5.94,+5.91,+5.94,+5.91,-5.91
U-ramping                      -114203.88316  0.776     Cr -2.42,-2.42 Eu +5.91,+5.94,+0.00,+5.94,+5.91,+5.91

Unlike fillings after relaxation of the cell and atoms in r²SCAN+U+D4, polymorph S3. The spin orders are calculated on filling 1
state      atoms  volume (Å³ an atom)  space group  E (eV)         gap (eV)  moments (μB)
filling 1  48     12.13                Cc           -114211.44496  1.504     Cr +2.48,+2.48 Eu +5.91,+5.94,+5.91,+5.94,+5.91,+5.91
filling 2  48     12.13                Cc           -114211.44496  1.504     Cr +2.48,+2.48 Eu +5.91,+5.94,+5.91,+5.94,+5.91,+5.91
filling 3  48     12.116               Cc           -114208.94991  1.126     Cr +0.84,+0.84 Eu +5.91,+5.94,+5.91,+5.94,+5.91,+5.91

The same in HSE06+D4, polymorph S3
state      E (eV)         gap (eV)  moments (μB)
filling 1  -114018.44491  2.855     Cr +2.47,+2.47 Eu +5.90,+5.91,+5.90,+5.91,-5.89,+5.89
filling 3  -114016.23629  2.193     Cr +0.83,+0.83 Eu +5.90,+5.91,+5.90,+5.91,+5.89,+5.89

The primitive cell to which the supercells and wavevectors below refer, and its spins, polymorph S3
a =   0.2953  -0.0000  -5.2368  (Å; length 5.245)
b =  -0.0001  -5.5291  -0.0000  (Å; length 5.529)
c = -20.1067   2.7643  -0.0221  (Å; length 20.296)
element  fractional position   moment (μB)
Cr       0.5646 0.8307 0.3683  +2.48
Cr       0.0645 0.5368 0.3683  +2.48
Eu       0.8165 0.1746 0.8667  +5.91
Eu       0.9658 0.3132 0.1260  +5.94
Eu       0.3165 0.6913 0.8667  +5.91
Eu       0.4659 0.8118 0.1259  +5.94
Eu       0.6661 0.0448 0.6091  +5.91
Eu       0.1661 0.5635 0.6091  +5.91

Collinear spin orders in r²SCAN+U, polymorph S3, with the occupation matrices held (which in tests changed such energies by up to about a third): the lowest 14 of 36, each against parallel spins in its own supercell (rows of the matrix on the primitive cell)
supercell    spins             above parallel (meV a primitive cell)  gap (eV)
100/010/001  uuuuduud          -2.002                                 1.49
100/010/001  uuuududu          -1.873                                 1.49
100/020/001  uuuddddudduddddu  -1.467                                 1.54
100/020/001  uuuudududdudddud  -1.347                                 1.55
100/010/001  uuuuddud          -1.133                                 1.48
100/020/001  ddduudduuuduuddu  -1.128                                 1.54
100/011/002  uuuddududduddudu  -0.998                                 1.54
100/020/001  uuuuuududdddddud  -0.964                                 1.55
100/020/001  dduuuuuuuudddddd  -0.542                                 1.56
101/011/002  uuduuuuduuuddddu  -0.186                                 1.50
100/020/001  dddududuuuudddud  -0.043                                 1.56
100/010/001  uududuuu          0.316                                  1.49
100/010/001  uuuddddd          1.160                                  1.49
100/010/001  uuuuuddd          1.989                                  1.49

The order that is called the lowest from here on, polymorph S3
uuuuduud in 100/010/001

Heisenberg fit, E = −Σ J s·s′ over pairs of unit spins within 7.0 Å, polymorph S3: 36 orders, rms energy 11.660 meV, rms miss of an order that is left out 0.478 meV
pair   distance (Å)  pairs a cell  J (meV)         error (meV)
Cr–Cr  3.09–3.09     2             4.865           0.047
Cr–Cr  4.70–4.70     2             -0.004          0.051
Cr–Cr  5.24–5.25     2             0.131           0.056
Cr–Cr  5.53–5.53     2             -0.080          0.045
Cr–Eu  4.87–4.91     4             0.098           0.030
Cr–Eu  5.79–5.84     4             0.029           0.028
Cr–Eu  6.02–6.06     4             0.012           0.027
Cr–Eu  6.35–6.36     4             0.013           0.024
Cr–Eu  6.56–6.57     4             0.020           0.022
Cr–Eu  6.95–7.00     8             0.048           0.014
Eu–Eu  3.74–3.82     8             -0.065          0.017
Eu–Eu  3.88–3.89     4             -0.156          0.026
Eu–Eu  5.20–5.25     10            0.003           0.012
Eu–Eu  5.53–5.53     6             not determined
Eu–Eu  6.19–6.28     8             not determined
Eu–Eu  6.61–6.69     8             not determined

Our DFT code, HSE06, polymorph S3, the lowest order, run in supercell 100/010/001
Crystal: 48 atoms, lattice volume = 582.218 Å³
Magnetization: 18.0000 μB (222.0000 up, 204.0000 down)
Absolute magnetization: 43.0395 μB (∫|ρ↑−ρ↓|, with the PAW one-centre terms)
E sigma→0 (E₀):  -114008.660061 eV

Our DFT code, HSE06, polymorph S3, a rival (uuuududu in 100/010/001), run in supercell 100/010/001
Crystal: 48 atoms, lattice volume = 582.218 Å³
Magnetization: 18.0000 μB (222.0000 up, 204.0000 down)
Absolute magnetization: 43.0383 μB (∫|ρ↑−ρ↓|, with the PAW one-centre terms)
E sigma→0 (E₀):  -114008.659987 eV

That rival above the lowest order, polymorph S3. It is the closest among the orders that fit one supercell with the lowest, kept their moments before the hybrid and differ from it in the fitted pairs' alignments. The hybrid's difference is rounded to a hundredth of a meV
functional  meV a primitive cell
r²SCAN+U    0.129
HSE06       0.070

Classical Monte Carlo on the fitted couplings, without anisotropy, polymorph S3. Those that aren't determined keep the damped fit's own values. The order parameter m is the root of the spins' share in their strongest wavevector, and the other columns are the largest cell's. χ is from the net moment's mean square with nothing subtracted, so in a cell with a net moment it grows with the cell
T (K)  m, 576 spins  m, 1024 spins  m, 4608 spins  C (k_B a spin)  χ (μB/T a spin)  net moment / saturation  wavevector
1.18   0.470         0.433          0.366          0.80            4.09             0.013                    0 0.5 0.25
1.56   0.392         0.421          0.349          0.60            3.39             0.013                    0 0.5 0.25
2      0.407         0.334          0.292          0.57            3.37             0.015                    0 0.5 0.25
2.57   0.369         0.348          0.291          0.40            2.86             0.015                    0 0.5 0.5
3.41   0.325         0.302          0.253          0.35            2.46             0.016                    0 0.5 0.25
4.52   0.307         0.282          0.225          0.31            1.89             0.017                    0 0.5 0.25
5.59   0.304         0.270          0.197          0.33            1.67             0.017                    0 0.5 0.25
7.42   0.289         0.246          0.155          0.33            1.27             0.017                    0 0.5 0.25

Peaks in that Monte Carlo, polymorph S3
spins  peak of m's variance (K)  maximum of smoothed C (K)  its height (k_B a spin)
576    1.47                      0.888                      1.22
1024   0.83                      0.827 (the coldest run)    1.27
4608   3.85                      0.827 (the coldest run)    1.08
peak of m's variance for 8 sets of couplings drawn from the fit's errors, each cooled through half as many temperatures, 576 spins (K): 0.98, 1.18, 0.99, 1.52, 1.0, 0.92, 2.27, 2.22
their standard deviation (K): 0.56
m at the lowest temperature (0.827 K), from the smallest cell to the largest: 0.483, 0.441, 0.385
the largest cell's strongest wavevector at the 23 temperatures below the peak: 0 0.5 0.25 at 16; 0 0.5 0.5 at 5; 0 0.5 0 at 2
its highest m there: 0.457, too low to establish an order with one wavevector

The lowest order after its own relaxation in r²SCAN+U+D4, polymorph S3
state         atoms  volume (Å³ an atom)  space group  E (eV)         gap (eV)  moments (μB)
lowest order  48     12.13                Cc           -114211.44697  1.509     Cr +2.48,+2.48 Eu +5.91,+5.94,-5.91,+5.94,+5.91,-5.91



Our DFT code, the run with spin–orbit coupling, polymorph S3. Fully relativistic potentials give this energy a zero of its own.
r²SCAN+U gives a shell that isn't half full too little orbital moment, in an f shell by several times, so its orbital and total moments here are unreliable
Magnetization: |M| = 17.9443 μB,  M = (+17.9443, +0.0001, +0.0001) μB
E sigma→0 (E₀):  -114052.783284 eV
--- Hubbard shell moments (per corrected site; Tr N in electrons; μ in μ_B) ---
  shell 0 (Cr): Tr N=4.1552  μ_S=(+2.8927, +0.0000, -0.0000)  μ_L=(-0.0292, +0.0000, +0.0002)  μ=(+2.8635, +0.0000, +0.0002)
  shell 1 (Cr): Tr N=4.1551  μ_S=(+2.8926, -0.0000, -0.0000)  μ_L=(-0.0292, -0.0000, +0.0002)  μ=(+2.8633, -0.0000, +0.0002)
  shell 2 (Eu): Tr N=6.1086  μ_S=(+5.9345, -0.0000, -0.0000)  μ_L=(-0.3693, +0.0003, -0.0012)  μ=(+5.5651, +0.0003, -0.0013)
  shell 3 (Eu): Tr N=6.1460  μ_S=(+5.9736, +0.0003, +0.0002)  μ_L=(-0.3386, -0.0034, -0.0024)  μ=(+5.6350, -0.0032, -0.0022)
  shell 4 (Eu): Tr N=6.1085  μ_S=(-5.9345, +0.0000, +0.0001)  μ_L=(+0.3692, +0.0000, +0.0010)  μ=(-5.5653, +0.0001, +0.0011)
  (the other shells' lines are left out)

Our DFT code, high-frequency dielectric tensor by linear response in HSE06, polymorph S3, and the hybrid's share of exact exchange
  4.855    0.004   -0.102
  0.004    4.491    0.000
 -0.102    0.000    4.632
3 / trace = 3 / 13.979 = 0.215
Our DFT code warned that the k-mesh looks too coarse for this response.

On the structure relaxed in r2SCAN+EpsX+D4, polymorph S3 (48 atoms, Cc, 11.92 Å³ an atom). The gaps are between the points of a coarse k-mesh, and so are upper limits
method and order                E (eV)         gap (eV)  net moment (μB)  moments (μB)
r2SCAN+EpsX+D4, lowest order    -114187.31862  3.743     18.0             Cr +2.45,+2.45 Eu +5.91,+5.93,-5.91,+5.93,+5.91,-5.91
r2SCAN+EpsX+D4, parallel spins  -114187.31517  3.742     42.0             Cr +2.45,+2.45 Eu +5.91,+5.93,+5.91,+5.93,+5.91,+5.91
HSE06+D4, lowest order          -114018.63332  2.807     18.0             Cr +2.44,+2.44 Eu +5.89,+5.91,-5.89,+5.91,+5.89,-5.89

The lowest order's own cell after that relaxation, and its moments over 0.3 μB, polymorph S3
a =   0.2950  -0.0000  -5.2076  (Å; length 5.216)
b =  -0.0000  -5.4988  -0.0000  (Å; length 5.499)
c = -19.9800   2.7494  -0.0160  (Å; length 20.168)
element  fractional position   moment (μB)
Cr       0.5644 0.8297 0.3683  +2.45
Cr       0.0644 0.5377 0.3683  +2.45
Eu       0.8167 0.1743 0.8668  +5.91
Eu       0.9664 0.3133 0.1264  +5.93
Eu       0.3167 0.6916 0.8668  -5.91
Eu       0.4664 0.8123 0.1264  +5.93
Eu       0.6655 0.0443 0.6086  +5.91
Eu       0.1655 0.5635 0.6086  -5.91

### Limits

An order is the lowest only among the collinear ones that were tried, and on the one state of the open shells that they started from. Any temperature is for classical spins with fitted couplings. For an open f shell that isn't half filled, those leave out the shell's large anisotropy, and the temperature is no prediction.

## Charges and bonding of Eu3Nb4CrO16 in polymorph S3

It is one ordered structure, in space group Cc.

Bader's analysis divides space at the surfaces across which the electron density has no gradient, so that each nucleus has a basin. The basins were found in the density of all electrons, rebuilt from the projector-augmented waves, with the weights of Yu and Trinkle in critic2. The smooth valence density was then added up in them, since a grid can't resolve the cusps at the nuclei.

The cell has 48 atoms, and these vectors in Å, which fix the axes x, y and z and all fractional coordinates: a₁ = (0.3008, 0.0000, -5.2331); a₂ = (0.0000, -5.5242, 0.0000); a₃ = (-20.0835, 2.7621, 0.0000). The density is that of r²SCAN+rVV10 in VASP at 600 eV, on a 5×4×1 mesh of k-points, and is tabulated on a grid of 80×80×300 points. A Hubbard U − J of 2.9 eV on the d shell of Cr and 5.6 eV on the f shell of Eu is added, as calculated in VASP for this composition (for Cr chosen within the range tried to match half of HSE06's gap; for Eu chosen within the range tried to match HSE06's gap), and the structure is kept as it was relaxed, without a U and with the relaxation's own spins. That relaxation ended with no gap. The spins are in the lowest collinear order that was found for a cell of 48 atoms, with opposed sublattices.

```
       N       E                     dE             d eps       ncg     rms          rms(c)
DAV:   1    -0.800924983958E+03   -0.80092E+03   -0.43341E-04 23230   0.801E-02    0.131E-01
DAV:   2    -0.800924992128E+03   -0.81707E-05   -0.88385E-05 15910   0.340E-02    0.992E-02
DAV:   3    -0.800924992583E+03   -0.45480E-06   -0.16588E-05 12220   0.310E-02    0.742E-02
DAV:   4    -0.800924992890E+03   -0.30662E-06   -0.89446E-06 11720   0.297E-02    0.421E-02
DAV:   5    -0.800924993064E+03   -0.17427E-06   -0.62065E-06 11390   0.256E-02
   1 F= -.80092499E+03 E0= -.80092499E+03  d E =-.111819E-11  mag=    18.0000
```

This is critic2's table, with the atoms in order of atomic number. Volumes are in bohr³, each of 0.14818 Å³. The last column has the valence electrons in each basin, and the columns cp, ncp and mult, which label the sites, aren't used. Nor are Pop and Lap, the sums of the whole density and its Laplacian, which the cusps spoil.

```
* Integrated atomic properties
# Integrable properties 1 to 4
# Id   cp   ncp   Name  Z   mult     Volume            Pop             Lap          electrons
  1    1    1      O    8   --   8.06687932E+01  9.20820166E+00 -3.68708536E-02  7.22142299E+00
  2    2    2      O    8   --   8.92758181E+01  9.20789275E+00  2.66332450E-01  7.21071117E+00
  3    3    3      O    8   --   8.06324944E+01  9.30724121E+00  1.84805674E-02  7.29244511E+00
  4    4    4      O    8   --   8.34733217E+01  9.29000916E+00  2.36314382E-02  7.29426417E+00
  5    5    2      O    8   --   8.96182150E+01  9.21594478E+00  3.22951749E-01  7.21290475E+00
  6    6    1      O    8   --   8.02551923E+01  9.20893135E+00  3.57099033E-01  7.21753020E+00
  7    7    4      O    8   --   8.34033422E+01  9.28745099E+00 -4.62629776E-02  7.29360091E+00
  8    8    3      O    8   --   8.07147595E+01  9.30389349E+00  1.59783527E-01  7.29341394E+00
  9    9    5      O    8   --   9.01295154E+01  9.14820642E+00 -2.05106819E-01  7.17876133E+00
  10   10   6      O    8   --   9.07552652E+01  9.24143519E+00  9.50820760E-02  7.20730482E+00
  11   11   7      O    8   --   8.45794402E+01  9.22587436E+00 -2.02674648E-01  7.22595829E+00
  12   12   8      O    8   --   8.44173890E+01  9.35206668E+00 -4.53053270E-01  7.29235725E+00
  13   13   6      O    8   --   9.10954042E+01  9.28538144E+00  4.76091009E-02  7.20944906E+00
  14   14   5      O    8   --   8.97496470E+01  9.13030833E+00 -7.96252217E-01  7.17615432E+00
  15   15   8      O    8   --   8.43370277E+01  9.32742949E+00 -2.43134927E-01  7.29165718E+00
  16   16   7      O    8   --   8.51233700E+01  9.44599175E+00  2.49009773E-01  7.23068972E+00
  17   17   9      O    8   --   8.94497041E+01  9.21591965E+00 -3.86411856E-02  7.21268975E+00
  18   18   10     O    8   --   8.02318618E+01  9.19594584E+00  4.99223475E-02  7.21699556E+00
  19   19   11     O    8   --   8.39146214E+01  9.24933759E+00  7.87922677E-01  7.29069280E+00
  20   20   12     O    8   --   8.11279230E+01  9.23726527E+00 -3.72662798E-01  7.29174680E+00
  21   21   10     O    8   --   8.06539675E+01  9.22792354E+00 -4.86719536E-01  7.22099059E+00
  22   22   9      O    8   --   8.91072631E+01  9.21401306E+00 -1.57182640E-01  7.21047138E+00
  23   23   12     O    8   --   8.10429506E+01  9.23614855E+00  5.85652512E-01  7.29079195E+00
  24   24   11     O    8   --   8.39965200E+01  9.26641989E+00 -1.06219374E-01  7.29139615E+00
  25   25   13     O    8   --   8.89638213E+01  9.15010398E+00 -1.07348731E-01  7.21087533E+00
  26   26   14     O    8   --   8.77499806E+01  9.15241610E+00  3.47795139E-01  7.17903264E+00
  27   27   15     O    8   --   8.41973595E+01  9.28845195E+00 -1.74439636E-01  7.29308965E+00
  28   28   16     O    8   --   8.51265439E+01  9.20416408E+00 -3.79917462E-01  7.23459718E+00
  29   29   14     O    8   --   8.81212934E+01  9.15062022E+00 -6.07222553E-01  7.18166917E+00
  30   30   13     O    8   --   8.86188916E+01  9.14807691E+00  7.56840244E-02  7.20865474E+00
  31   31   16     O    8   --   8.45864639E+01  9.26378221E+00  1.83102814E-03  7.22985442E+00
  32   32   15     O    8   --   8.42664803E+01  9.36816479E+00  4.28648052E-01  7.29371332E+00
  33   33   17     Cr   24  --   5.07731961E+01  2.12455662E+01  6.44726393E-02  1.20344850E+01
  34   34   17     Cr   24  --   5.07755497E+01  2.14833093E+01 -8.76641807E-02  1.20344812E+01
  35   35   18     Nb   41  --   6.33545035E+01  3.76683812E+01 -6.18518867E-02  1.01726165E+01
  36   36   19     Nb   41  --   6.44633809E+01  3.67610663E+01  5.54125540E-02  1.02081813E+01
  37   37   19     Nb   41  --   6.44684367E+01  3.78237599E+01 -1.79611811E-01  1.02082251E+01
  38   38   18     Nb   41  --   6.33106628E+01  3.68470179E+01  3.46743107E-01  1.01726320E+01
  39   39   20     Nb   41  --   6.43364925E+01  3.67050018E+01  1.14520066E-02  1.02077505E+01
  40   40   21     Nb   41  --   6.31141108E+01  3.86589036E+01 -1.44745662E-01  1.01698969E+01
  41   41   21     Nb   41  --   6.31555268E+01  5.16517509E+01  2.61592536E-02  1.01698229E+01
  42   42   20     Nb   41  --   6.43361328E+01  3.66290729E+01 -1.49353303E-01  1.02077457E+01
  43   43   22     Eu   63  --   9.52147620E+01  6.17526041E+01  7.49203361E-02  1.47863543E+01
  44   44   23     Eu   63  --   9.78701818E+01  6.06668401E+01  2.34029800E-01  1.47834826E+01
  45   45   22     Eu   63  --   9.52120934E+01  5.89179133E+01  2.04265647E-01  1.47863447E+01
  46   46   23     Eu   63  --   9.77984278E+01  6.08135483E+01 -8.10407330E-03  1.47828804E+01
  47   47   24     Eu   63  --   9.52142911E+01  5.86251134E+01 -3.13517337E-01  1.47847422E+01
  48   48   24     Eu   63  --   9.51971965E+01  6.08335397E+01  5.23667044E-01  1.47844722E+01
------------------------------------------------------------------------------------------------
  Sum                            3.91797959E+03  1.01283840E+03 -2.47475374E-11  4.26000000E+02
```

critic2 took 3.2 s, reading the grids included, with 16 threads (AMD EPYC).

The basins hold 426.000 of the cell's 426 valence electrons, and fill 580.58 of its 580.58 Å³. An atom's charge is the valence count that the calculation gives it, less the electrons N in its basin. Its radius is that of a sphere of the basin's volume.

The moments are sums of VASP's spin density in soft-edged spheres round the atoms, as large as can be without overlapping (radii Cr 0.88 Å, Eu 1.05 Å). They miss the spin between the spheres, so they can lie below VASP's projected moments.

| Site | Atoms | Fractional position | Valence | N | Charge (e) | Volume (Å³) | Radius (Å) | Moment in a sphere (μB) |
| --- | --- | --- | --- | --- | --- | --- | --- | --- |
| Eu1 | 2 | 0.817 0.175 0.867 | 17 | 14.786 | +2.214 | 14.11 | 1.50 | +5.93, -5.93 |
| Eu2 | 2 | 0.967 0.313 0.126 | 17 | 14.783 | +2.217 | 14.50 | 1.51 | +5.95, +5.95 |
| Eu3 | 2 | 0.664 0.045 0.609 | 17 | 14.785 | +2.215 | 14.11 | 1.50 | +5.93, -5.93 |
| Nb1 | 2 | 0.066 0.940 0.257 | 13 | 10.173 | +2.827 | 9.38 | 1.31 | +0.01, +0.01 |
| Nb2 | 2 | 0.391 0.295 0.996 | 13 | 10.208 | +2.792 | 9.55 | 1.32 | 0.00, 0.00 |
| Nb3 | 2 | 0.241 0.168 0.738 | 13 | 10.208 | +2.792 | 9.53 | 1.32 | 0.00, 0.00 |
| Nb4 | 2 | 0.064 0.054 0.480 | 13 | 10.170 | +2.830 | 9.36 | 1.31 | +0.01, +0.01 |
| Cr | 2 | 0.564 0.829 0.368 | 14 | 12.034 | +1.966 | 7.52 | 1.22 | +2.42, +2.42 |
| O1 | 2 | 0.878 0.778 0.318 | 6 | 7.219 | -1.219 | 11.92 | 1.42 | 0.00, 0.00 |
| O2 | 2 | 0.509 0.048 0.934 | 6 | 7.212 | -1.212 | 13.25 | 1.47 | 0.00, 0.00 |
| O3 | 2 | 0.773 0.040 0.199 | 6 | 7.293 | -1.293 | 11.95 | 1.42 | -0.02, -0.02 |
| O4 | 2 | 0.663 0.472 0.055 | 6 | 7.294 | -1.294 | 12.36 | 1.43 | -0.02, -0.02 |
| O5 | 2 | 0.643 0.511 0.194 | 6 | 7.178 | -1.177 | 13.33 | 1.47 | -0.02, -0.02 |
| O6 | 2 | 0.777 0.947 0.059 | 6 | 7.208 | -1.208 | 13.47 | 1.48 | -0.02, -0.02 |
| O7 | 2 | 0.899 0.282 0.307 | 6 | 7.228 | -1.228 | 12.57 | 1.44 | 0.00, 0.00 |
| O8 | 2 | 0.622 0.527 0.937 | 6 | 7.292 | -1.292 | 12.50 | 1.44 | 0.00, 0.00 |
| O9 | 2 | 0.126 0.982 0.800 | 6 | 7.212 | -1.212 | 13.23 | 1.47 | 0.00, 0.00 |
| O10 | 2 | 0.249 0.829 0.419 | 6 | 7.219 | -1.219 | 11.92 | 1.42 | 0.00, 0.00 |
| O11 | 2 | 0.971 0.281 0.678 | 6 | 7.291 | -1.291 | 12.44 | 1.44 | 0.00, 0.00 |
| O12 | 2 | 0.356 0.208 0.538 | 6 | 7.291 | -1.291 | 12.02 | 1.42 | 0.00, 0.00 |
| O13 | 2 | 0.856 0.756 0.675 | 6 | 7.210 | -1.210 | 13.16 | 1.46 | 0.00, 0.00 |
| O14 | 2 | 0.486 0.684 0.542 | 6 | 7.180 | -1.180 | 13.03 | 1.46 | +0.01, 0.00 |
| O15 | 2 | 0.011 0.457 0.797 | 6 | 7.293 | -1.293 | 12.48 | 1.44 | 0.00, 0.00 |
| O16 | 2 | 0.230 0.344 0.430 | 6 | 7.232 | -1.232 | 12.57 | 1.44 | 0.00, 0.00 |

For an error bar the charges were found again in r²SCAN+U with lighter settings: 500 eV, a 2×2×1 mesh, a grid of 64×72×240 points and no rVV10.

```
* Integrated atomic properties
# Integrable properties 1 to 4
# Id   cp   ncp   Name  Z   mult     Volume            Pop             Lap          electrons
  1    1    1      O    8   --   8.05142180E+01  9.26752077E+00  2.78671135E-01  7.21864812E+00
  2    2    2      O    8   --   8.92481768E+01  9.13220058E+00 -1.57135025E-01  7.20950258E+00
  3    3    3      O    8   --   8.04927079E+01  9.26370658E+00  2.01274800E-01  7.29309629E+00
  4    4    4      O    8   --   8.32999671E+01  9.24144972E+00 -2.45369860E-02  7.29433424E+00
  5    5    2      O    8   --   8.95217277E+01  9.16353245E+00 -3.35047595E-01  7.21137300E+00
  6    6    1      O    8   --   8.01817477E+01  9.24074346E+00 -3.24375009E-02  7.21526984E+00
  7    7    4      O    8   --   8.32532538E+01  9.24358447E+00 -5.50325395E-01  7.29376099E+00
  8    8    3      O    8   --   8.05510106E+01  9.21475600E+00  6.71543597E-02  7.29386483E+00
  9    9    5      O    8   --   9.01094743E+01  9.17298443E+00  4.50419689E-01  7.17733028E+00
  10   10   6      O    8   --   9.07313997E+01  9.20769124E+00  1.48756314E-01  7.20600309E+00
  11   11   7      O    8   --   8.46484280E+01  9.13039157E+00 -4.18819452E-01  7.22626548E+00
  12   12   8      O    8   --   8.42862281E+01  9.39130639E+00  1.35238565E-01  7.29238778E+00
  13   13   6      O    8   --   9.10250001E+01  9.22990337E+00  3.12099321E-01  7.20806021E+00
  14   14   5      O    8   --   8.97702303E+01  9.15302016E+00  7.74403743E-01  7.17479597E+00
  15   15   8      O    8   --   8.42227943E+01  9.26397922E+00  1.92608941E-01  7.29200047E+00
  16   16   7      O    8   --   8.50920219E+01  9.14955054E+00 -4.00002055E-02  7.23007246E+00
  17   17   9      O    8   --   8.93464577E+01  9.33926111E+00 -5.55770057E-01  7.21119314E+00
  18   18   10     O    8   --   8.01399790E+01  9.16890058E+00 -4.09687005E-01  7.21454661E+00
  19   19   11     O    8   --   8.37954246E+01  9.25217117E+00  7.24139042E-01  7.29103234E+00
  20   20   12     O    8   --   8.10038015E+01  9.40786063E+00 -5.59336438E-01  7.29243213E+00
  21   21   10     O    8   --   8.05009784E+01  9.15280251E+00 -2.23187399E-01  7.21812572E+00
  22   22   9      O    8   --   8.90542801E+01  9.55783644E+00 -5.93181332E-01  7.20918492E+00
  23   23   12     O    8   --   8.09394079E+01  9.33942723E+00  5.85023991E-02  7.29158339E+00
  24   24   11     O    8   --   8.38496707E+01  9.22826449E+00 -1.55630730E-01  7.29144184E+00
  25   25   13     O    8   --   8.88869589E+01  9.21834181E+00 -6.30054805E-01  7.20959828E+00
  26   26   14     O    8   --   8.77417056E+01  9.37424495E+00 -1.61999138E-01  7.17776071E+00
  27   27   15     O    8   --   8.40768367E+01  9.28664236E+00  2.84885010E-01  7.29335297E+00
  28   28   16     O    8   --   8.50822022E+01  9.19737963E+00  1.04446692E+00  7.23406932E+00
  29   29   14     O    8   --   8.80774932E+01  9.37739428E+00  6.56599051E-01  7.18029642E+00
  30   30   13     O    8   --   8.86060347E+01  9.35182931E+00  4.48165413E-02  7.20771414E+00
  31   31   16     O    8   --   8.46267104E+01  9.21297282E+00  7.54711539E-01  7.23009547E+00
  32   32   15     O    8   --   8.41424291E+01  9.23166425E+00  4.24027569E-01  7.29404696E+00
  33   33   17     Cr   24  --   5.08024608E+01  2.08922302E+01  2.53062580E-02  1.20377769E+01
  34   34   17     Cr   24  --   5.08013803E+01  2.13079203E+01 -4.80478539E-02  1.20377500E+01
  35   35   18     Nb   41  --   6.35245787E+01  3.66603842E+01 -1.32123118E-01  1.01760136E+01
  36   36   19     Nb   41  --   6.46404990E+01  4.13835855E+01 -5.36594535E-01  1.02131361E+01
  37   37   19     Nb   41  --   6.46506133E+01  3.72336522E+01  1.78852472E-02  1.02132079E+01
  38   38   18     Nb   41  --   6.34866528E+01  3.69874220E+01 -3.62659238E-01  1.01761063E+01
  39   39   20     Nb   41  --   6.45088419E+01  3.70929249E+01  3.17488948E-01  1.02126479E+01
  40   40   21     Nb   41  --   6.32823387E+01  4.46788552E+01 -1.36297969E+00  1.01732035E+01
  41   41   21     Nb   41  --   6.33142254E+01  3.77278750E+01  8.79725342E-02  1.01730518E+01
  42   42   20     Nb   41  --   6.45073998E+01  3.71245251E+01 -9.29005406E-02  1.02126732E+01
  43   43   22     Eu   63  --   9.54065129E+01  5.91199876E+01  5.00581449E-01  1.47833592E+01
  44   44   23     Eu   63  --   9.80610116E+01  5.75971397E+01 -3.40902392E-01  1.47809609E+01
  45   45   22     Eu   63  --   9.54073539E+01  6.26842333E+01  4.19268499E-01  1.47833933E+01
  46   46   23     Eu   63  --   9.79915814E+01  5.75721656E+01 -9.02678139E-02  1.47803409E+01
  47   47   24     Eu   63  --   9.53963459E+01  5.72247771E+01 -2.71638161E-01  1.47817368E+01
  48   48   24     Eu   63  --   9.53790329E+01  5.57081117E+01  1.63984529E-01  1.47813997E+01
------------------------------------------------------------------------------------------------
  Sum                            3.91797959E+03  9.97159104E+02 -2.90426017E-12  4.25999998E+02
```

critic2 took 3.2 s, reading the grids included, with 16 threads (AMD EPYC).

Then they were found with those settings in the hybrid HSE06, with no U.

```
       N       E                     dE             d eps       ncg     rms          rms(c)
DAV:   1    -0.629243704850E+03   -0.62924E+03   -0.13100E+01  6624   0.224E+01    0.597E+01
DAV:   2    -0.629572524239E+03   -0.32882E+00   -0.28986E+00  6376   0.102E+01    0.504E+01
DAV:   3    -0.629591915311E+03   -0.19391E-01   -0.54699E-01  7880   0.388E+00    0.399E+01
DAV:   4    -0.629599947719E+03   -0.80324E-02   -0.13460E-01  7128   0.172E+00    0.290E+01
DAV:   5    -0.629602510921E+03   -0.25632E-02   -0.41830E-02  6304   0.969E-01    0.213E+01
DAV:   6    -0.629604046718E+03   -0.15358E-02   -0.14654E-02  4368   0.593E-01    0.158E+01
DAV:   7    -0.629605073565E+03   -0.10268E-02   -0.90879E-03  3320   0.493E-01    0.117E+01
DAV:   8    -0.629605835493E+03   -0.76193E-03   -0.64724E-03  3048   0.484E-01    0.878E+00
DAV:   9    -0.629606448061E+03   -0.61257E-03   -0.53901E-03  2904   0.484E-01    0.657E+00
DAV:  10    -0.629606944122E+03   -0.49606E-03   -0.44256E-03  2888   0.495E-01    0.491E+00
DAV:  11    -0.629607440881E+03   -0.49676E-03   -0.45390E-03  2952   0.467E-01    0.361E+00
DAV:  12    -0.629607858458E+03   -0.41758E-03   -0.34553E-03  2768   0.447E-01    0.270E+00
DAV:  13    -0.629608174952E+03   -0.31649E-03   -0.25420E-03  2640   0.395E-01    0.202E+00
DAV:  14    -0.629608414780E+03   -0.23983E-03   -0.20120E-03  2616   0.385E-01
   1 F= -.62960841E+03 E0= -.62960841E+03  d E =-.122277E-13  mag=    18.0000
```

```
* Integrated atomic properties
# Integrable properties 1 to 4
# Id   cp   ncp   Name  Z   mult     Volume            Pop             Lap          electrons
  1    1    1      O    8   --   8.05015587E+01  9.27665777E+00  2.53836848E-01  7.22715278E+00
  2    2    2      O    8   --   8.94855598E+01  9.15131521E+00 -1.93391060E-01  7.22873918E+00
  3    3    3      O    8   --   8.05926572E+01  9.28141755E+00  1.91017068E-01  7.31047358E+00
  4    4    4      O    8   --   8.34481651E+01  9.25970099E+00 -1.12035584E-02  7.31253404E+00
  5    5    2      O    8   --   8.97666713E+01  9.18264790E+00 -3.27799292E-01  7.23062260E+00
  6    6    1      O    8   --   8.01594476E+01  9.24979938E+00 -3.23415989E-02  7.22368907E+00
  7    7    4      O    8   --   8.34015081E+01  9.26183638E+00 -5.26961687E-01  7.31195870E+00
  8    8    3      O    8   --   8.06534039E+01  9.23254304E+00  4.08204794E-02  7.31129586E+00
  9    9    5      O    8   --   9.03321750E+01  9.19067924E+00  4.12695539E-01  7.19469749E+00
  10   10   6      O    8   --   9.09793971E+01  9.22681229E+00  1.35683123E-01  7.22502009E+00
  11   11   7      O    8   --   8.47236097E+01  9.14552767E+00 -4.07691021E-01  7.24074333E+00
  12   12   8      O    8   --   8.44589774E+01  9.40993851E+00  1.83655430E-01  7.31123224E+00
  13   13   6      O    8   --   9.12797639E+01  9.24900584E+00  3.50690135E-01  7.22706885E+00
  14   14   5      O    8   --   8.99896859E+01  9.17072424E+00  7.34724492E-01  7.19215077E+00
  15   15   8      O    8   --   8.43932414E+01  9.28267079E+00  1.53119324E-01  7.31085310E+00
  16   16   7      O    8   --   8.51779714E+01  9.16473782E+00 -4.18283994E-02  7.24462064E+00
  17   17   9      O    8   --   8.95904366E+01  9.35824923E+00 -5.27924581E-01  7.23043969E+00
  18   18   10     O    8   --   8.01156101E+01  9.17794939E+00 -3.75566257E-01  7.22293628E+00
  19   19   11     O    8   --   8.39672055E+01  9.27109565E+00  8.80810926E-01  7.30998387E+00
  20   20   12     O    8   --   8.11267065E+01  9.42622914E+00 -5.66781959E-01  7.31056449E+00
  21   21   10     O    8   --   8.04864374E+01  9.16197509E+00 -2.30638256E-01  7.22662299E+00
  22   22   9      O    8   --   8.92901389E+01  9.57673827E+00 -6.65132119E-01  7.22843752E+00
  23   23   12     O    8   --   8.10604665E+01  9.35779204E+00  1.39873039E-02  7.30967288E+00
  24   24   11     O    8   --   8.40222493E+01  9.24720629E+00 -7.29406890E-02  7.31038116E+00
  25   25   13     O    8   --   8.91337699E+01  9.23790222E+00 -6.14198988E-01  7.22910804E+00
  26   26   14     O    8   --   8.79532964E+01  9.39243899E+00 -1.56257113E-01  7.19574192E+00
  27   27   15     O    8   --   8.42424742E+01  9.30516434E+00  2.98579291E-01  7.31205373E+00
  28   28   16     O    8   --   8.51611135E+01  9.21232184E+00  9.58455386E-01  7.24838380E+00
  29   29   14     O    8   --   8.82936345E+01  9.39557821E+00  4.75838099E-01  7.19827499E+00
  30   30   13     O    8   --   8.88464592E+01  9.37131364E+00 -8.53474491E-03  7.22721262E+00
  31   31   16     O    8   --   8.46945055E+01  9.22778675E+00  7.07448180E-01  7.24432510E+00
  32   32   15     O    8   --   8.43127714E+01  9.25025391E+00  3.68269177E-01  7.31281115E+00
  33   33   17     Cr   24  --   5.13180218E+01  2.09152060E+01  1.88098957E-02  1.20601909E+01
  34   34   17     Cr   24  --   5.13175375E+01  2.13308217E+01 -5.33522392E-02  1.20602227E+01
  35   35   18     Nb   41  --   6.29385886E+01  3.65961085E+01 -1.02519593E-01  1.01118104E+01
  36   36   19     Nb   41  --   6.39823438E+01  4.13195303E+01 -5.11809633E-01  1.01492045E+01
  37   37   19     Nb   41  --   6.39926065E+01  3.71695468E+01  1.94585966E-02  1.01492620E+01
  38   38   18     Nb   41  --   6.29017623E+01  3.69233674E+01 -3.04850752E-01  1.01119186E+01
  39   39   20     Nb   41  --   6.38499011E+01  3.70286767E+01  3.36984915E-01  1.01485826E+01
  40   40   21     Nb   41  --   6.27019174E+01  4.46150012E+01 -1.25256344E+00  1.01091217E+01
  41   41   21     Nb   41  --   6.27337362E+01  3.76640453E+01  1.01561620E-01  1.01089403E+01
  42   42   20     Nb   41  --   6.38483236E+01  3.70602712E+01 -8.86278530E-02  1.01485828E+01
  43   43   22     Eu   63  --   9.52557372E+01  5.91071145E+01  4.88036224E-01  1.47715718E+01
  44   44   23     Eu   63  --   9.79258195E+01  5.75864303E+01 -3.37065185E-01  1.47707495E+01
  45   45   22     Eu   63  --   9.52534181E+01  6.26714355E+01  4.04465418E-01  1.47715777E+01
  46   46   23     Eu   63  --   9.78554386E+01  5.75614509E+01 -5.47719800E-02  1.47701322E+01
  47   47   24     Eu   63  --   9.52418809E+01  5.72114845E+01 -2.27784623E-01  1.47693092E+01
  48   48   24     Eu   63  --   9.52214841E+01  5.56951174E+01  1.63589156E-01  1.47690183E+01
------------------------------------------------------------------------------------------------
  Sum                            3.91797959E+03  9.97161618E+02  6.69966860E-12  4.25999998E+02
```

The error bar is the root of the sum of the squares of the two changes in each element's mean. It covers the settings and the choice between these two functionals, and not the choice of how to divide space.

| Element | First run (e) | Lighter settings (e) | HSE06 (e) | ± |
| --- | --- | --- | --- | --- |
| Eu | +2.215 | +2.218 | +2.230 | 0.012 |
| Nb | +2.810 | +2.806 | +2.870 | 0.064 |
| Cr | +1.966 | +1.962 | +1.940 | 0.023 |
| O | -1.241 | -1.240 | -1.257 | 0.017 |

Hirshfeld's rule divides space otherwise. It shares the density at each point among the atoms in proportion to their free, neutral densities, and usually gives smaller charges. Here it was applied to the smooth valence density of the first run.

```
* Integrated atomic properties
# Integrable properties 1 to 4
# Id   cp   ncp   Name  Z   mult     Volume            Pop             Lap          electrons
  1    1    1      O    8   --   5.20726323E+01  8.35708309E+00 -2.31491362E+00  6.37165324E+00
  2    2    2      O    8   --   5.56660504E+01  8.37912988E+00 -2.38771665E+00  6.38115380E+00
  3    3    3      O    8   --   5.14274118E+01  8.41813303E+00 -2.56159066E+00  6.40334335E+00
  4    4    4      O    8   --   5.17559629E+01  8.39685892E+00 -2.55627263E+00  6.40113345E+00
  5    5    2      O    8   --   5.56660511E+01  8.38498575E+00 -2.38899325E+00  6.38115054E+00
  6    6    1      O    8   --   5.20726316E+01  8.36170515E+00 -2.31526614E+00  6.37165359E+00
  7    7    4      O    8   --   5.17559629E+01  8.39496201E+00 -2.55624953E+00  6.40113104E+00
  8    8    3      O    8   --   5.14274119E+01  8.41381708E+00 -2.56022165E+00  6.40334371E+00
  9    9    5      O    8   --   5.68032929E+01  8.34122390E+00 -2.32400473E+00  6.37082695E+00
  10   10   6      O    8   --   5.62546985E+01  8.41609213E+00 -2.38010245E+00  6.38128702E+00
  11   11   7      O    8   --   5.41126359E+01  8.38196129E+00 -2.35656056E+00  6.38294352E+00
  12   12   8      O    8   --   5.20814599E+01  8.45680088E+00 -2.57031868E+00  6.39708723E+00
  13   13   6      O    8   --   5.62546992E+01  8.45789779E+00 -2.38461151E+00  6.38129010E+00
  14   14   5      O    8   --   5.68032923E+01  8.32593052E+00 -2.32252152E+00  6.37082489E+00
  15   15   8      O    8   --   5.20814598E+01  8.43286847E+00 -2.56684631E+00  6.39709207E+00
  16   16   7      O    8   --   5.41126369E+01  8.59734284E+00 -2.38004758E+00  6.38293993E+00
  17   17   9      O    8   --   5.55876248E+01  8.38521308E+00 -2.38841827E+00  6.38119829E+00
  18   18   10     O    8   --   5.20424998E+01  8.34890922E+00 -2.31398334E+00  6.37132361E+00
  19   19   11     O    8   --   5.18899135E+01  8.35386421E+00 -2.55937981E+00  6.39522845E+00
  20   20   12     O    8   --   5.14911504E+01  8.34360885E+00 -2.56324921E+00  6.39807738E+00
  21   21   10     O    8   --   5.20425006E+01  8.37691255E+00 -2.31850531E+00  6.37134408E+00
  22   22   9      O    8   --   5.55876240E+01  8.38552642E+00 -2.38869298E+00  6.38119906E+00
  23   23   12     O    8   --   5.14911504E+01  8.34344993E+00 -2.56305549E+00  6.39808104E+00
  24   24   11     O    8   --   5.18899136E+01  8.37024171E+00 -2.56189048E+00  6.39522748E+00
  25   25   13     O    8   --   5.54045266E+01  8.32047823E+00 -2.37855961E+00  6.38048923E+00
  26   26   14     O    8   --   5.59861313E+01  8.34506534E+00 -2.34060400E+00  6.37066056E+00
  27   27   15     O    8   --   5.19615328E+01  8.39155220E+00 -2.56755300E+00  6.39618321E+00
  28   28   16     O    8   --   5.40419609E+01  8.35184786E+00 -2.36233937E+00  6.38319768E+00
  29   29   14     O    8   --   5.59861320E+01  8.34061857E+00 -2.33807247E+00  6.37064671E+00
  30   30   13     O    8   --   5.54045259E+01  8.32067274E+00 -2.37875193E+00  6.38048948E+00
  31   31   16     O    8   --   5.40419601E+01  8.41620515E+00 -2.37027543E+00  6.38319390E+00
  32   32   15     O    8   --   5.19615327E+01  8.47064159E+00 -2.57645754E+00  6.39618314E+00
  33   33   17     Cr   24  --   9.70564559E+01  2.26173292E+01  3.52384274E+00  1.33979761E+01
  34   34   17     Cr   24  --   9.70564559E+01  2.28550654E+01  3.51283486E+00  1.33979656E+01
  35   35   18     Nb   41  --   1.28667482E+02  3.96105161E+01  5.45215943E+00  1.21194089E+01
  36   36   19     Nb   41  --   1.29834706E+02  3.86562480E+01  5.14252654E+00  1.21082808E+01
  37   37   19     Nb   41  --   1.29834706E+02  3.97189033E+01  5.14523313E+00  1.21082856E+01
  38   38   18     Nb   41  --   1.28667482E+02  3.87891381E+01  5.44803965E+00  1.21194088E+01
  39   39   20     Nb   41  --   1.29115249E+02  3.85987320E+01  5.12507456E+00  1.21064683E+01
  40   40   21     Nb   41  --   1.28017764E+02  4.06016262E+01  5.43655269E+00  1.21173302E+01
  41   41   21     Nb   41  --   1.28017764E+02  5.35945308E+01  5.44510175E+00  1.21173139E+01
  42   42   20     Nb   41  --   1.29115249E+02  3.85228081E+01  5.12410844E+00  1.21064676E+01
  43   43   22     Eu   63  --   1.62089977E+02  6.33045834E+01  4.75163321E+00  1.63348704E+01
  44   44   23     Eu   63  --   1.64488349E+02  6.22032591E+01  4.73384678E+00  1.63163441E+01
  45   45   22     Eu   63  --   1.62089977E+02  6.04699083E+01  4.76539128E+00  1.63348779E+01
  46   46   23     Eu   63  --   1.64488348E+02  6.23505571E+01  4.73332971E+00  1.63163317E+01
  47   47   24     Eu   63  --   1.61140326E+02  6.01775025E+01  4.78356078E+00  1.63336006E+01
  48   48   24     Eu   63  --   1.61140326E+02  6.23860938E+01  4.77279016E+00  1.63334918E+01
------------------------------------------------------------------------------------------------
  Sum                            3.91797959E+03  1.01283840E+03  1.24814203E-09  4.26000000E+02
```

critic2 took 7.6 s, reading the grids included, with 16 threads (AMD EPYC).

| Element | Valence | Mean N | Hirshfeld charge (e) | Bader charge (e) |
| --- | --- | --- | --- | --- |
| Eu | 17 | 16.328 | +0.672 | +2.215 |
| Nb | 13 | 12.113 | +0.887 | +2.810 |
| Cr | 14 | 13.398 | +0.602 | +1.966 |
| O | 6 | 6.385 | -0.385 | -1.241 |

The nominal charges are oxidation states that were assumed with the composition, and not calculated, so they need not be this structure's. Against them the mean Bader charges are Eu +2.22 for +3 (74%), Nb +2.81 for +5 (56%), Cr +1.97 for +3 (66%) and O -1.24 for -2 (62%).

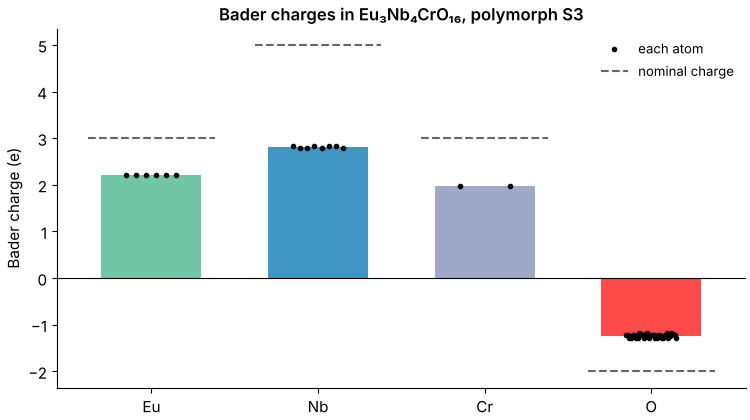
The Bader charge of each atom (dots) and each element's mean (bars), with the assumed nominal charges (dashed).

Neighbours are pairs with no third atom in the sphere that they span, and within 1.2 times either atom's nearest distance, with each distance scaled by the two covalent radii. A contact with under a fifth of the density of the densest one between the same elements is left out, as is one whose line dips twice. Along each pair's straight line the density of all electrons was interpolated, and its least value found. That lies close to the bond critical point of an unbent bond. It is low where closed shells touch, and higher where electrons are shared. Its place divides the distance into two radii.

| Pair | Distance (Å) | In the cell | Least density (e/Å³) | First radius (Å) | Second radius (Å) |
| --- | --- | --- | --- | --- | --- |
| Nb4–O14 | 1.830 | 2 | 1.279 | 0.97 | 0.86 |
| Nb1–O5 | 1.831 | 2 | 1.277 | 0.97 | 0.86 |
| Nb2–O2 | 1.854 | 2 | 1.209 | 0.98 | 0.87 |
| Nb3–O9 | 1.856 | 2 | 1.203 | 0.98 | 0.87 |
| Nb3–O13 | 1.862 | 2 | 1.188 | 0.99 | 0.88 |
| Nb2–O6 | 1.864 | 2 | 1.183 | 0.99 | 0.88 |
| Nb1–O1 | 1.929 | 2 | 0.994 | 1.00 | 0.93 |
| Nb4–O10 | 1.929 | 2 | 0.993 | 1.00 | 0.93 |
| Nb2–O8 | 1.964 | 2 | 0.939 | 1.02 | 0.94 |
| Nb3–O15 | 1.965 | 2 | 0.936 | 1.02 | 0.94 |
| Nb3–O11 | 1.969 | 2 | 0.929 | 1.02 | 0.95 |
| Nb2–O4 | 1.977 | 2 | 0.907 | 1.03 | 0.95 |
| Nb1–O7 | 1.986 | 2 | 0.887 | 1.03 | 0.95 |
| Nb4–O16 | 1.992 | 2 | 0.874 | 1.04 | 0.96 |
| Nb4–O12 | 1.994 | 2 | 0.865 | 1.04 | 0.96 |
| Nb1–O3 | 2.005 | 2 | 0.841 | 1.04 | 0.96 |
| Nb1–O3 | 2.134 | 2 | 0.611 | 1.11 | 1.02 |
| Nb4–O12 | 2.139 | 2 | 0.603 | 1.11 | 1.03 |
| Nb4–O16 | 2.207 | 2 | 0.509 | 1.15 | 1.06 |
| Nb1–O7 | 2.218 | 2 | 0.495 | 1.15 | 1.06 |
| Nb2–O4 | 2.251 | 2 | 0.459 | 1.15 | 1.10 |
| Nb3–O15 | 2.255 | 2 | 0.453 | 1.15 | 1.10 |
| Nb3–O11 | 2.264 | 2 | 0.444 | 1.15 | 1.11 |
| Nb2–O8 | 2.267 | 2 | 0.440 | 1.16 | 1.11 |
| Cr–O16 | 1.933 | 2 | 0.652 | 0.95 | 0.99 |
| Cr–O7 | 1.933 | 2 | 0.652 | 0.95 | 0.99 |
| Cr–O10 | 1.990 | 2 | 0.557 | 0.96 | 1.03 |
| Cr–O1 | 1.992 | 2 | 0.554 | 0.96 | 1.04 |
| Cr–O10 | 1.994 | 2 | 0.557 | 0.96 | 1.04 |
| Cr–O1 | 1.996 | 2 | 0.554 | 0.96 | 1.04 |
| Eu3–O13 | 2.323 | 2 | 0.424 | 1.23 | 1.09 |
| Eu2–O4 | 2.332 | 2 | 0.415 | 1.24 | 1.10 |
| Eu1–O9 | 2.335 | 2 | 0.413 | 1.24 | 1.10 |
| Eu3–O11 | 2.338 | 2 | 0.406 | 1.24 | 1.10 |
| Eu1–O2 | 2.342 | 2 | 0.406 | 1.24 | 1.10 |
| Eu1–O8 | 2.343 | 2 | 0.403 | 1.24 | 1.10 |
| Eu1–O15 | 2.344 | 2 | 0.401 | 1.24 | 1.10 |
| Eu2–O6 | 2.357 | 2 | 0.392 | 1.25 | 1.11 |
| Eu2–O3 | 2.361 | 2 | 0.391 | 1.25 | 1.11 |
| Eu3–O12 | 2.365 | 2 | 0.385 | 1.25 | 1.11 |
| Eu3–O14 | 2.373 | 2 | 0.379 | 1.26 | 1.12 |
| Eu3–O13 | 2.406 | 2 | 0.342 | 1.28 | 1.13 |
| Eu2–O5 | 2.416 | 2 | 0.344 | 1.28 | 1.14 |
| Eu3–O14 | 2.417 | 2 | 0.334 | 1.28 | 1.14 |
| Eu1–O9 | 2.418 | 2 | 0.333 | 1.28 | 1.14 |
| Eu1–O2 | 2.424 | 2 | 0.329 | 1.28 | 1.14 |
| Eu2–O6 | 2.453 | 2 | 0.306 | 1.30 | 1.15 |
| Eu2–O5 | 2.459 | 2 | 0.302 | 1.30 | 1.16 |
| Eu2–O4 | 2.470 | 2 | 0.302 | 1.31 | 1.16 |
| Eu3–O11 | 2.478 | 2 | 0.295 | 1.31 | 1.16 |
| Eu1–O15 | 2.494 | 2 | 0.285 | 1.32 | 1.17 |
| Eu1–O8 | 2.499 | 2 | 0.283 | 1.32 | 1.17 |
| Eu2–O3 | 2.504 | 2 | 0.284 | 1.33 | 1.18 |
| Eu3–O12 | 2.518 | 2 | 0.275 | 1.33 | 1.18 |

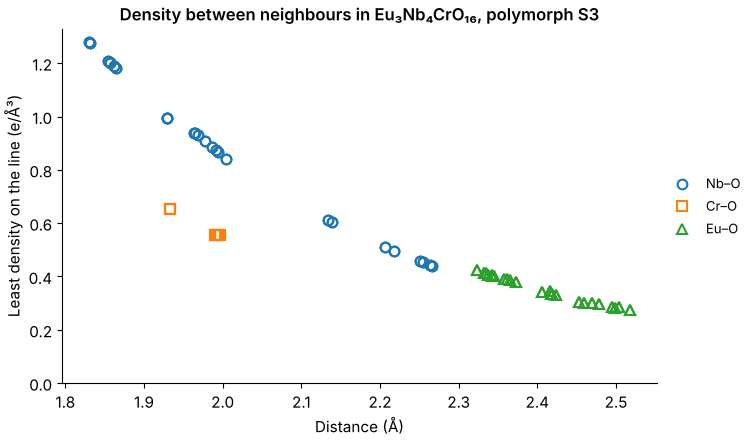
The least electron density on the straight line between each pair of neighbours, against their distance.

This is the density in e/Å³ along the densest contact of each pair of elements, against the share of the way from the first atom to the second.

| Share | Nb–O, 1.83 Å | Cr–O, 1.93 Å | Eu–O, 2.32 Å |
| --- | --- | --- | --- |
| 0.15 | 60.9 | 16.4 | 46.5 |
| 0.20 | 15.6 | 11.4 | 13.2 |
| 0.25 | 7.39 | 6.73 | 5.44 |
| 0.30 | 5.03 | 3.5 | 3.08 |
| 0.35 | 3.43 | 1.79 | 1.81 |
| 0.40 | 2.3 | 1 | 1.05 |
| 0.45 | 1.63 | 0.702 | 0.635 |
| 0.50 | 1.32 | 0.658 | 0.454 |
| 0.55 | 1.3 | 0.778 | 0.43 |
| 0.60 | 1.54 | 1.05 | 0.535 |
| 0.65 | 2.02 | 1.52 | 0.792 |
| 0.70 | 2.79 | 2.24 | 1.28 |
| 0.75 | 3.92 | 3.33 | 2.14 |
| 0.80 | 5.41 | 4.84 | 3.55 |
| 0.85 | 7.32 | 6.72 | 5.56 |

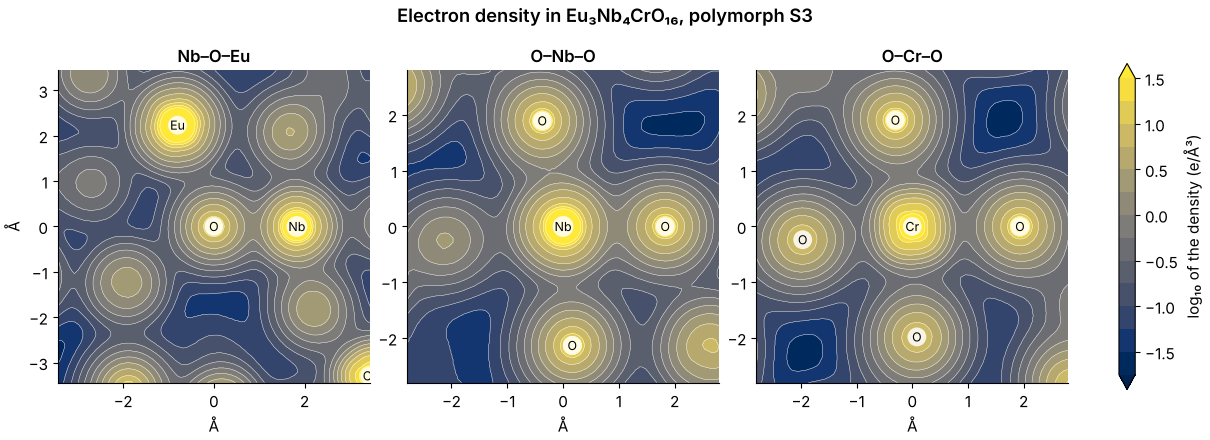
The density of all electrons in planes through Nb–O–Eu, O–Nb–O and O–Cr–O, with contours a quarter of a decade apart. Atoms within 0.35 Å of a plane are labelled.

The electron localisation function, ELF, is near 1 where electrons pair, 0.5 in a uniform gas, and near 0 between closed shells. It was found from the smooth valence orbitals, as the mean of the two spins', on a grid of 32×36×126 points, so it is only qualitative near a nucleus, and means nothing inside the cores. These are its values along the same lines.

| Share | Nb–O | Cr–O | Eu–O |
| --- | --- | --- | --- |
| 0.25 | 0.81 | 0.66 | 0.79 |
| 0.30 | 0.81 | 0.56 | 0.78 |
| 0.35 | 0.74 | 0.37 | 0.72 |
| 0.40 | 0.58 | 0.17 | 0.56 |
| 0.45 | 0.40 | 0.11 | 0.31 |
| 0.50 | 0.31 | 0.20 | 0.15 |
| 0.55 | 0.39 | 0.46 | 0.17 |
| 0.60 | 0.57 | 0.73 | 0.39 |
| 0.65 | 0.74 | 0.84 | 0.68 |
| 0.70 | 0.81 | 0.85 | 0.82 |
| 0.75 | 0.79 | 0.83 | 0.84 |

| Pair | Mean ELF where the density is least |
| --- | --- |
| Nb–O | 0.27 |
| Cr–O | 0.13 |
| Eu–O | 0.12 |

Its maxima above 0.6 that lie over 0.45 Å from every nucleus mark bonding pairs, lone pairs, or the closed outer shell of an anion or a cation. One this close to a heavy atom can lie inside its core. In a void with almost no density the function is unreliable. Those over 0.5 Å beyond the nearest atom's covalent radius aren't listed. This is the highest beside each site.

| Nearest site | ELF | Fractional position | Distance (Å) | Next nearest | Its distance (Å) |
| --- | --- | --- | --- | --- | --- |
| Nb2 | 0.89 | 0.812 0.750 0.984 | 0.56 | O2 | 1.72 |
| Nb3 | 0.89 | 0.156 0.111 0.730 | 0.54 | O9 | 1.68 |
| Nb4 | 0.88 | 0.094 0.111 0.460 | 0.57 | O16 | 1.67 |
| Nb1 | 0.88 | 0.125 0.972 0.238 | 0.56 | O3 | 1.61 |
| O5 | 0.86 | 0.625 0.583 0.175 | 0.61 | Eu2 | 1.87 |
| O3 | 0.86 | 0.219 0.222 0.183 | 0.58 | Eu2 | 1.81 |
| O12 | 0.86 | 0.406 0.139 0.556 | 0.61 | Eu3 | 1.81 |
| O7 | 0.86 | 0.969 0.194 0.302 | 0.61 | Nb1 | 1.66 |
| O6 | 0.86 | 0.781 0.056 0.071 | 0.62 | Eu2 | 1.91 |
| O1 | 0.86 | 0.781 0.806 0.333 | 0.62 | Cr | 1.37 |
| O2 | 0.86 | 0.500 0.944 0.921 | 0.60 | Eu1 | 1.88 |
| O10 | 0.86 | 0.844 0.556 0.405 | 0.60 | Cr | 1.40 |
| O14 | 0.86 | 0.000 0.778 0.556 | 0.56 | Eu3 | 1.89 |
| O16 | 0.86 | 0.656 0.167 0.437 | 0.59 | Nb4 | 1.66 |
| O11 | 0.86 | 0.938 0.222 0.651 | 0.61 | Eu3 | 1.83 |
| O9 | 0.86 | 0.125 0.889 0.810 | 0.58 | Eu1 | 1.94 |
| O15 | 0.86 | 0.031 0.500 0.825 | 0.60 | Eu1 | 1.92 |
| O13 | 0.86 | 0.844 0.833 0.659 | 0.58 | Eu3 | 1.87 |
| O8 | 0.86 | 0.094 0.333 0.913 | 0.61 | Eu1 | 1.84 |
| O4 | 0.86 | 0.688 0.417 0.079 | 0.61 | Eu2 | 1.83 |
| Eu1 | 0.84 | 0.812 0.278 0.889 | 0.68 | O8 | 1.89 |
| Eu3 | 0.84 | 0.062 0.556 0.587 | 0.67 | O12 | 1.81 |
| Eu2 | 0.84 | 0.875 0.278 0.103 | 0.66 | O4 | 1.86 |
| Cr | 0.78 | 0.656 0.833 0.373 | 0.49 | O1 | 1.66 |

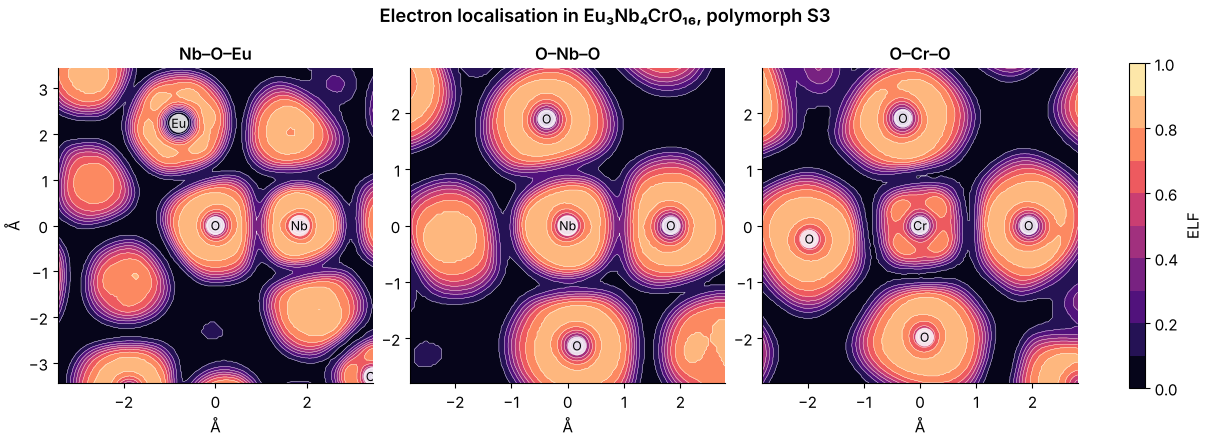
The electron localisation function of the valence electrons in planes through Nb–O–Eu, O–Nb–O and O–Cr–O. Atoms within 0.35 Å of a plane are labelled, and values inside their cores mean nothing. Any specks or ragged edges where the density is low are numerical noise.

VASP averages an electron's electrostatic energy in the smooth density over a small sphere round each nucleus. Between atoms of one element, a lower energy tends to bind the core electrons more tightly. It isn't a core level, which also feels exchange and correlation, and the true shape of the atom's own shells inside its sphere. So calculated core levels can split by more or less. These are VASP's values in eV, with the atoms in order of atomic number.

```
 average (electrostatic) potential at core
       1-116.8635       2-117.1392       3-116.8730       4-117.2062       5-117.1393
       6-116.8635       7-117.2062       8-116.8730       9-116.8019      10-117.0253
      11-116.5541      12-117.2448      13-117.0252      14-116.8020      15-117.2447
      16-116.5543      17-117.1610      18-116.8782      19-117.2343      20-116.9011
      21-116.8778      22-117.1610      23-116.9011      24-117.2344      25-117.1007
      26-116.8660      27-117.3024      28-116.5822      29-116.8662      30-117.1006
      31-116.5822      32-117.3024      33 -96.3717      34 -96.3719      35-109.1222
      36-109.4125      37-109.4125      38-109.1222      39-109.4492      40-109.1548
      41-109.1550      42-109.4492      43 -93.3226      44 -93.2201      45 -93.3226
      46 -93.2203      47 -93.1580      48 -93.1602
```

| Site | Energy at the core (eV) | Below the element's mean (eV) | Madelung potential of the Bader charges (V) | Of the nominal charges (V) |
| --- | --- | --- | --- | --- |
| Eu1 | -93.323 | +0.09 | -21.61 | -31.96 |
| Eu2 | -93.220 | -0.01 | -21.80 | -32.28 |
| Eu3 | -93.159 | -0.07 | -21.95 | -32.43 |
| Nb1 | -109.122 | -0.16 | -30.66 | -51.28 |
| Nb2 | -109.412 | +0.13 | -29.51 | -51.23 |
| Nb3 | -109.449 | +0.16 | -29.40 | -51.00 |
| Nb4 | -109.155 | -0.13 | -30.61 | -51.08 |
| Cr | -96.372 | 0.00 | -25.05 | -37.14 |
| O1 | -116.864 | -0.12 | +14.14 | +25.26 |
| O2 | -117.139 | +0.16 | +14.51 | +22.90 |
| O3 | -116.873 | -0.11 | +15.59 | +24.88 |
| O4 | -117.206 | +0.22 | +16.13 | +25.15 |
| O5 | -116.802 | -0.18 | +13.34 | +22.01 |
| O6 | -117.025 | +0.04 | +14.19 | +22.49 |
| O7 | -116.554 | -0.43 | +14.02 | +25.79 |
| O8 | -117.245 | +0.26 | +16.20 | +25.56 |
| O9 | -117.161 | +0.18 | +14.57 | +22.97 |
| O10 | -116.878 | -0.11 | +14.18 | +25.33 |
| O11 | -117.234 | +0.25 | +16.19 | +25.54 |
| O12 | -116.901 | -0.08 | +15.66 | +25.26 |
| O13 | -117.101 | +0.12 | +14.40 | +22.65 |
| O14 | -116.866 | -0.12 | +13.57 | +22.22 |
| O15 | -117.302 | +0.32 | +16.36 | +25.83 |
| O16 | -116.582 | -0.40 | +14.15 | +25.99 |

The Madelung potentials are Ewald sums over point charges at the other nuclei. A higher one binds electrons more tightly, but it leaves out the atom's own charge and the shapes of its neighbours, so it need not follow small shifts. Their energy, E = ½ Σ qV, is -17.22 eV per atom with the Bader charges and -45.92 with the nominal ones.

## Thermal expansion and heat capacity of polymorph S3

The phonons here are calculated in the learned interatomic potential that was used for the structure search.

A harmonic crystal doesn't expand. A real one does because its frequencies change with strain, so that straining it can lower the phonons' free energy at the cost of some elastic energy. Two routes are taken. The first expands to first order about the static structure, which gives every direction. The second finds the least of the free energy over several volumes, which also gives the bulk modulus against temperature, but it keeps the static shape of the cell at each volume. Neither includes the change of frequency that the phonons' own amplitudes bring.

### Polymorph S3

The structure (Cc, 48 atoms) was taken from DFT and relaxed again in the learned potential, since phonons need a structure at rest in the forces that are used. Its volume went from 12.095 to 12.028 Å³ per atom, a change of −0.6%, and the furthest that an atom moved within the cell was 0.044 Å. The conventional cell is then a = 40.000, b = 5.522 and c = 5.235 Å, with α = 90.0°, β = 92.9° and γ = 90.0°.

The force constants come from moving each of the 48 atoms of the primitive cell by ±0.02 Å along three axes, in a supercell of 576 atoms whose shortest repeat is 19.6 Å. On a mesh of 12×10×2 wave vectors, which avoids Γ, the frequencies reach 25.81 THz and average 11.19 THz. The lowest is 0.34 THz, so none is imaginary.

The mesh's modes are spread as follows, per atom of the crystal. Each mode is divided among the elements by their shares of its kinetic energy.

| Frequency (THz) | All | O | Cr | Nb | Eu |
| --- | --- | --- | --- | --- | --- |
| 0.00 to 0.86 | 0.0016 | 0.0003 | 0.0001 | 0.0005 | 0.0006 |
| 0.86 to 1.72 | 0.0127 | 0.0025 | 0.0004 | 0.0039 | 0.0058 |
| 1.72 to 2.58 | 0.0611 | 0.0085 | 0.0010 | 0.0160 | 0.0356 |
| 2.58 to 3.44 | 0.1517 | 0.0153 | 0.0027 | 0.0373 | 0.0965 |
| 3.44 to 4.30 | 0.1924 | 0.0222 | 0.0043 | 0.0544 | 0.1115 |
| 4.30 to 5.16 | 0.1451 | 0.0309 | 0.0056 | 0.0581 | 0.0506 |
| 5.16 to 6.02 | 0.1561 | 0.0591 | 0.0104 | 0.0569 | 0.0296 |
| 6.02 to 6.88 | 0.1674 | 0.0834 | 0.0093 | 0.0543 | 0.0204 |
| 6.88 to 7.74 | 0.1476 | 0.0968 | 0.0100 | 0.0359 | 0.0049 |
| 7.74 to 8.60 | 0.1882 | 0.1287 | 0.0111 | 0.0424 | 0.0060 |
| 8.60 to 9.47 | 0.1792 | 0.1299 | 0.0109 | 0.0333 | 0.0050 |
| 9.47 to 10.33 | 0.1366 | 0.1103 | 0.0116 | 0.0130 | 0.0018 |
| 10.33 to 11.19 | 0.1342 | 0.1108 | 0.0114 | 0.0105 | 0.0015 |
| 11.19 to 12.05 | 0.1267 | 0.1078 | 0.0092 | 0.0084 | 0.0013 |
| 12.05 to 12.91 | 0.1141 | 0.0949 | 0.0122 | 0.0061 | 0.0009 |
| 12.91 to 13.77 | 0.1306 | 0.1178 | 0.0066 | 0.0054 | 0.0007 |
| 13.77 to 14.63 | 0.1104 | 0.1040 | 0.0021 | 0.0039 | 0.0003 |
| 14.63 to 15.49 | 0.1510 | 0.1430 | 0.0021 | 0.0055 | 0.0004 |
| 15.49 to 16.35 | 0.0483 | 0.0446 | 0.0010 | 0.0026 | 0.0001 |
| 16.35 to 17.21 | 0.0514 | 0.0460 | 0.0006 | 0.0047 | 0.0001 |
| 17.21 to 18.07 | 0.0562 | 0.0513 | 0.0002 | 0.0047 | 0.0001 |
| 18.07 to 18.93 | 0.0931 | 0.0853 | 0.0002 | 0.0073 | 0.0002 |
| 18.93 to 19.79 | 0.1177 | 0.1062 | 0.0003 | 0.0109 | 0.0003 |
| 19.79 to 20.65 | 0.0476 | 0.0429 | 0.0002 | 0.0044 | 0.0001 |
| 20.65 to 21.51 | 0.0450 | 0.0404 | 0.0003 | 0.0041 | 0.0002 |
| 21.51 to 22.37 | 0.0309 | 0.0275 | 0.0003 | 0.0030 | 0.0001 |
| 22.37 to 23.23 | 0.0200 | 0.0179 | 0.0002 | 0.0018 | 0.0000 |
| 23.23 to 24.09 | 0.0873 | 0.0830 | 0.0002 | 0.0040 | 0.0001 |
| 24.09 to 24.95 | 0.0894 | 0.0829 | 0.0005 | 0.0059 | 0.0002 |
| 24.95 to 25.81 | 0.0066 | 0.0056 | 0.0001 | 0.0009 | 0.0000 |

#### Heat capacity and entropy

With x = hν/kT, a mode adds k·x²eˣ/(eˣ − 1)² to the heat capacity, k[x/(eˣ − 1) − ln(1 − e⁻ˣ)] to the entropy, and hν/2 + kT ln(1 − e⁻ˣ) to the free energy. These are averaged over the mesh, and given per atom. The mean square frequency is 163.20 THz², which corresponds to a Debye temperature of (h/k)·√(5⟨ν²⟩/3) = 792 K.

| T (K) | Free energy (meV) | Energy (meV) | Entropy (k) | Cv (k) | Cv (J/(g K)) |
| --- | --- | --- | --- | --- | --- |
| 0 | 69.44 | 69.44 | 0.0000 | 0.0000 | 0.0000 |
| 30 | 69.42 | 69.49 | 0.0263 | 0.0845 | 0.0148 |
| 40 | 69.39 | 69.60 | 0.0627 | 0.1762 | 0.0310 |
| 50 | 69.31 | 69.80 | 0.1134 | 0.2841 | 0.0499 |
| 75 | 68.89 | 70.73 | 0.2836 | 0.5781 | 0.1016 |
| 100 | 68.06 | 72.29 | 0.4902 | 0.8696 | 0.1528 |
| 125 | 66.77 | 74.46 | 0.7136 | 1.1383 | 0.2000 |
| 150 | 64.99 | 77.17 | 0.9428 | 1.3774 | 0.2421 |
| 200 | 59.94 | 83.99 | 1.3950 | 1.7660 | 0.3104 |
| 250 | 53.00 | 92.24 | 1.8214 | 2.0515 | 0.3605 |
| 300 | 44.30 | 101.55 | 2.2148 | 2.2591 | 0.3970 |
| 350 | 33.96 | 111.63 | 2.5750 | 2.4108 | 0.4237 |
| 400 | 22.15 | 122.27 | 2.9046 | 2.5232 | 0.4434 |
| 450 | 8.97 | 133.33 | 3.2070 | 2.6079 | 0.4583 |
| 500 | −5.45 | 144.72 | 3.4852 | 2.6728 | 0.4697 |
| 600 | −37.68 | 168.17 | 3.9812 | 2.7635 | 0.4856 |
| 700 | −73.88 | 192.25 | 4.4119 | 2.8218 | 0.4959 |
| 800 | −113.57 | 216.75 | 4.7914 | 2.8613 | 0.5028 |
| 900 | −156.34 | 241.53 | 5.1301 | 2.8891 | 0.5077 |
| 1000 | −201.89 | 266.52 | 5.4356 | 2.9094 | 0.5113 |

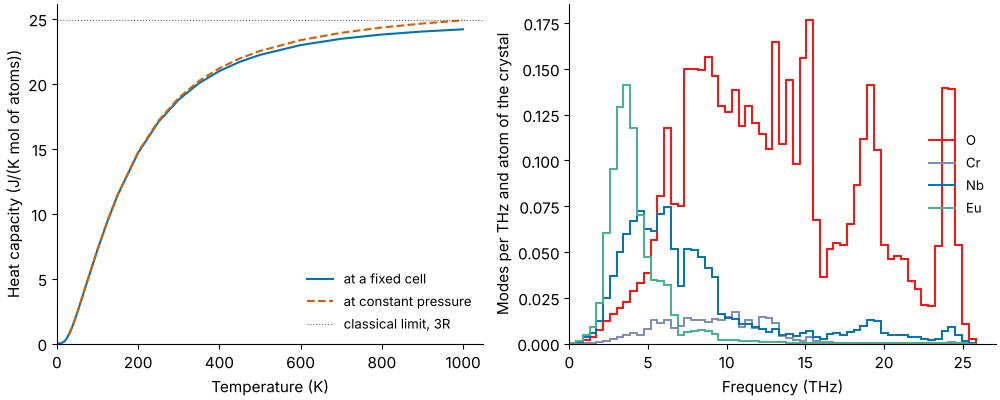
The lattice's heat capacity in S3 (left), and the density of the phonons from which it comes, divided among the elements by their shares of each mode's kinetic energy (right).

#### Stiffness

The cell was strained by ±0.6% in each of the six Voigt directions, with shears as engineering strains, and its atoms were relaxed each time. x, y and z are the Cartesian axes in which the conventional cell's unit vectors are a = (−1.000, 0.000, −0.003), b = (0.000, 1.000, 0.000), c = (0.054, 0.000, −0.999). Stresses are in GPa, and positive in tension.

| Strain | xx | yy | zz | yz | xz | xy | Energy (meV/atom) | Largest shift (Å) |
| --- | --- | --- | --- | --- | --- | --- | --- | --- |
| +xx | 1.892 | 0.667 | 0.833 | 0.000 | −0.081 | 0.000 | 0.431 | 0.007 |
| −xx | −1.925 | −0.701 | −0.867 | 0.000 | 0.086 | 0.000 | 0.436 | 0.006 |
| +yy | 0.667 | 1.343 | 0.616 | 0.000 | 0.044 | 0.000 | 0.308 | 0.012 |
| −yy | −0.701 | −1.403 | −0.636 | 0.000 | −0.041 | 0.000 | 0.317 | 0.012 |
| +zz | 0.833 | 0.615 | 1.871 | 0.000 | −0.102 | 0.000 | 0.427 | 0.006 |
| −zz | −0.867 | −0.637 | −1.916 | 0.000 | 0.108 | 0.000 | 0.434 | 0.006 |
| +yz | −0.002 | −0.001 | −0.003 | 0.495 | 0.001 | 0.035 | 0.115 | 0.004 |
| −yz | −0.002 | −0.001 | −0.003 | −0.495 | 0.001 | −0.035 | 0.115 | 0.004 |
| +xz | −0.089 | 0.043 | −0.111 | 0.000 | 0.516 | 0.000 | 0.120 | 0.009 |
| −xz | 0.078 | −0.041 | 0.099 | 0.000 | −0.510 | 0.000 | 0.119 | 0.009 |
| +xy | −0.007 | −0.007 | −0.003 | 0.035 | 0.000 | 0.452 | 0.105 | 0.007 |
| −xy | −0.007 | −0.007 | −0.003 | −0.035 | 0.000 | −0.452 | 0.105 | 0.007 |

Each column of the stiffness is the difference between two such stresses over 0.012. So C₁₁ = (1.892 − (−1.925))/0.012 = 318.0 GPa. Making the matrix symmetric and giving it the relaxed structure's symmetry changes no entry by more than 0.1 GPa.

| C (GPa) | xx | yy | zz | yz | xz | xy |
| --- | --- | --- | --- | --- | --- | --- |
| xx | 318.0 | 114.0 | 141.6 | 0.0 | −13.9 | 0.0 |
| yy | 114.0 | 228.9 | 104.3 | 0.0 | 7.0 | 0.0 |
| zz | 141.6 | 104.3 | 315.6 | 0.0 | −17.4 | 0.0 |
| yz | 0.0 | 0.0 | 0.0 | 82.5 | 0.0 | 5.8 |
| xz | −13.9 | 7.0 | −17.4 | 0.0 | 85.5 | 0.0 |
| xy | 0.0 | 0.0 | 0.0 | 5.8 | 0.0 | 75.3 |

Its least eigenvalue is 72.0 GPa, so it resists every strain. Its inverse is the compliance S, and one over the sum of S's upper left nine entries is the static bulk modulus under even pressure, 168.8 GPa.

#### Grüneisen parameters

The force constants were calculated again in each of the twelve strained cells. A mode with eigenvector e and angular frequency ω then has γᵢ = −⟨e|∂D/∂εᵢ|e⟩/(2ω²) = −∂ln ω/∂εᵢ, where D is the dynamical matrix, and its volume parameter is the mean of γ along x, y and z. The optical modes at Γ are these. Each tensor is given the relaxed structure's symmetry, since a supercell can have less. Modes within 0.005 THz share their mean. No separate long-range electric term is added to the phonons, so the splitting of longitudinal from transverse optical modes is missing at Γ and rough near it.

| Mode | THz | Mostly | γ xx | γ yy | γ zz | γ volume |
| --- | --- | --- | --- | --- | --- | --- |
| 4 | 1.60 | Eu 59% | 2.60 | 2.60 | 0.52 | 1.90 |
| 5 | 1.64 | Eu 39% | 2.44 | 2.56 | 0.60 | 1.87 |
| 6 | 1.69 | Eu 38% | 1.42 | −0.98 | 2.18 | 0.87 |
| 7 | 1.74 | Eu 56% | 1.56 | −0.57 | 1.46 | 0.82 |
| 8 | 2.76 | Eu 57% | 2.84 | 3.53 | 1.11 | 2.49 |
| 9 | 2.92 | Eu 45% | 1.55 | −0.52 | 1.76 | 0.93 |
| 10 | 3.17 | Eu 52% | 1.32 | 1.29 | 1.01 | 1.21 |
| 11 | 3.38 | Eu 47% | 2.41 | 3.93 | 1.28 | 2.54 |
| 12 | 3.46 | Eu 54% | 2.59 | 3.05 | 1.36 | 2.34 |
| 13 | 3.51 | Eu 34% | 1.45 | 1.50 | 1.12 | 1.36 |
| 14 | 3.65 | Eu 87% | 2.25 | 2.52 | 1.29 | 2.02 |
| 15 | 3.71 | Nb 55% | 2.37 | 2.79 | 1.57 | 2.24 |
| 16 | 3.76 | Eu 79% | 1.65 | 4.23 | 2.05 | 2.65 |
| 17 | 3.85 | Eu 83% | 2.86 | 2.28 | 1.67 | 2.27 |
| 18 | 4.00 | Eu 65% | 2.46 | 3.96 | 1.51 | 2.64 |
| 19 | 4.01 | Eu 59% | 1.64 | 3.06 | 2.15 | 2.28 |
| 20 | 4.25 | Eu 80% | 1.22 | 2.30 | 1.25 | 1.59 |
| 21 | 4.35 | Nb 40% | 2.69 | 2.72 | 1.60 | 2.34 |
| 22 | 4.40 | Eu 40% | 1.45 | 1.44 | 1.59 | 1.49 |
| 23 | 4.46 | Nb 45% | 1.82 | 1.14 | 1.94 | 1.63 |
| 24 | 4.78 | Eu 49% | 2.00 | 1.44 | 1.76 | 1.73 |
| 25 | 4.87 | Eu 45% | 1.23 | 0.30 | 1.51 | 1.01 |
| 26 | 4.91 | Eu 61% | 1.85 | 1.42 | 1.58 | 1.62 |
| 27 | 4.97 | Eu 53% | 1.36 | 0.74 | 0.78 | 0.96 |
| 28 | 5.11 | Nb 68% | 1.08 | 0.50 | 1.56 | 1.05 |
| 29 | 5.31 | Eu 50% | 1.92 | 2.76 | 1.16 | 1.94 |
| 30 | 5.34 | Nb 64% | 2.47 | 1.74 | 2.82 | 2.35 |
| 31 | 5.40 | Nb 71% | 2.41 | 1.60 | 2.34 | 2.11 |
| 32 | 5.53 | O 52% | 1.56 | 0.82 | 0.94 | 1.11 |
| 33 | 5.75 | O 56% | 2.05 | 1.97 | 1.39 | 1.80 |
| 34 | 5.83 | O 54% | 1.00 | −0.05 | 0.69 | 0.55 |
| 35 | 5.91 | O 62% | 1.71 | 0.73 | 1.01 | 1.15 |
| 36 | 5.97 | Nb 54% | 1.53 | 1.26 | 0.60 | 1.13 |
| 37 | 6.04 | O 66% | 1.08 | 0.28 | 0.58 | 0.65 |
| 38 | 6.09 | O 43% | 0.95 | −0.02 | 0.73 | 0.55 |
| 39 | 6.12 | O 64% | 1.72 | 0.74 | 1.03 | 1.16 |
| 40 | 6.22 | O 53% | 0.50 | −0.54 | 0.17 | 0.04 |
| 41 | 6.26 | O 64% | 1.53 | 0.78 | 1.19 | 1.17 |
| 42 | 6.31 | O 47% | 0.67 | 0.73 | 0.35 | 0.58 |
| 43 | 6.40 | O 55% | 0.72 | 0.67 | 0.89 | 0.76 |
| 44 | 6.54 | O 60% | 1.40 | 1.63 | 0.33 | 1.12 |
| 45 | 6.73 | O 76% | 0.59 | 0.34 | −0.03 | 0.30 |
| 46 | 7.22 | O 77% | 1.34 | 1.25 | 1.07 | 1.22 |
| 47 | 7.23 | O 49% | 0.31 | −0.01 | 1.10 | 0.47 |
| 48 | 7.55 | O 75% | 1.35 | 2.16 | 1.20 | 1.57 |
| 49 | 7.61 | O 79% | 1.63 | 1.97 | 1.28 | 1.63 |
| 50 | 7.70 | O 75% | 1.16 | 1.19 | 0.58 | 0.98 |
| 51 | 7.91 | O 85% | 0.40 | −0.41 | 1.08 | 0.36 |
| 52 | 7.93 | O 63% | 1.76 | 1.32 | 1.45 | 1.51 |
| 53 | 8.01 | O 78% | 0.55 | 0.03 | 0.86 | 0.48 |
| 54 | 8.05 | O 43% | 1.03 | 0.57 | 1.01 | 0.87 |
| 55 | 8.15 | O 53% | 1.28 | 1.50 | 1.58 | 1.45 |
| 56 | 8.24 | O 69% | 2.00 | 0.81 | 1.76 | 1.52 |
| 57 | 8.26 | O 69% | 0.17 | −0.15 | 0.52 | 0.18 |
| 58 | 8.38 | O 69% | 2.11 | 0.94 | 2.05 | 1.70 |
| 59 | 8.40 | O 78% | 0.12 | −0.10 | 0.70 | 0.24 |
| 60 | 8.46 | O 73% | 1.60 | 1.34 | 1.14 | 1.36 |
| 61 | 8.50 | O 71% | 0.37 | 0.17 | 0.18 | 0.24 |
| 62 | 8.55 | O 67% | 1.71 | 1.49 | 1.31 | 1.50 |
| 63 | 8.59 | O 53% | 1.49 | 0.97 | 1.10 | 1.19 |
| 64 | 8.65 | O 65% | 1.65 | 1.92 | 1.21 | 1.59 |
| 65 | 8.79 | O 51% | 1.11 | 0.39 | 1.47 | 0.99 |
| 66 | 8.80 | Nb 58% | 0.91 | 0.51 | 1.14 | 0.85 |
| 67 | 9.09 | O 69% | 0.65 | 0.75 | 0.90 | 0.76 |
| 68 | 9.17 | Nb 61% | 1.20 | 0.62 | 1.80 | 1.21 |
| 69 | 9.43 | Nb 56% | 1.32 | 0.62 | 1.43 | 1.12 |
| 70 | 9.54 | O 71% | 1.21 | 0.67 | 2.20 | 1.36 |
| 71 | 9.61 | O 93% | 1.21 | 0.81 | 0.95 | 0.99 |
| 72 | 9.87 | O 85% | 0.92 | 0.74 | 1.01 | 0.89 |
| 73 | 10.08 | O 95% | 1.31 | 1.26 | 1.11 | 1.23 |
| 74 | 10.17 | O 88% | 0.95 | 0.47 | 1.45 | 0.96 |
| 75 | 10.50 | O 93% | 1.51 | 2.07 | 1.68 | 1.75 |
| 76 | 10.57 | O 95% | 1.54 | 1.53 | 1.33 | 1.47 |
| 77 | 10.62 | O 85% | 1.11 | 0.41 | 2.31 | 1.28 |
| 78 | 10.77 | O 75% | 0.72 | 0.41 | 1.43 | 0.85 |
| 79 | 10.94 | O 88% | 0.81 | 0.20 | 1.88 | 0.96 |
| 80 | 11.04 | O 72% | 1.30 | 1.07 | 1.88 | 1.42 |
| 81 | 11.23 | O 79% | 1.48 | 0.68 | 1.60 | 1.25 |
| 82 | 11.35 | O 65% | 1.76 | 0.92 | 1.99 | 1.56 |
| 83 | 11.72 | O 79% | 1.34 | 1.31 | 1.89 | 1.51 |
| 84 | 11.79 | O 97% | 1.12 | 0.23 | 0.90 | 0.75 |
| 85 | 11.98 | O 96% | 1.02 | 0.38 | 1.42 | 0.94 |
| 86 | 12.01 | O 84% | 1.49 | 1.17 | 1.80 | 1.49 |
| 87 | 12.16 | O 96% | 1.14 | 0.20 | 1.46 | 0.93 |
| 88 | 12.28 | O 75% | 1.79 | 1.75 | 1.94 | 1.82 |
| 89 | 12.37 | O 90% | 1.35 | 1.40 | 1.86 | 1.54 |
| 90 | 12.46 | O 92% | 1.09 | 1.07 | 1.36 | 1.17 |
| 91 | 12.64 | O 78% | 0.96 | 0.81 | 1.42 | 1.06 |
| 92 | 12.67 | O 83% | 1.90 | 1.59 | 1.95 | 1.81 |
| 93 | 12.71 | O 73% | 0.99 | 0.68 | 1.47 | 1.05 |
| 94 | 12.78 | O 93% | 1.55 | 1.81 | 1.74 | 1.70 |
| 95 | 12.83 | O 79% | 2.12 | 1.84 | 1.96 | 1.98 |
| 96 | 12.86 | O 80% | 1.49 | 1.48 | 1.79 | 1.59 |
| 97 | 13.29 | O 93% | 1.15 | 1.73 | 1.87 | 1.58 |
| 98 | 13.53 | O 90% | 1.25 | 1.89 | 1.62 | 1.59 |
| 99 | 13.97 | O 94% | 1.43 | 1.36 | 1.31 | 1.37 |
| 100 | 14.24 | O 97% | 1.20 | 1.19 | 1.20 | 1.20 |
| 101 | 14.32 | O 93% | 1.22 | 1.80 | 1.73 | 1.58 |
| 102 | 14.55 | O 96% | 0.59 | 1.07 | 1.83 | 1.16 |
| 103 | 14.64 | O 99% | 0.90 | 0.33 | 0.92 | 0.71 |
| 104 | 14.67 | O 97% | 1.03 | 1.39 | 1.39 | 1.27 |
| 105 | 14.73 | O 99% | 0.94 | 0.31 | 0.94 | 0.73 |
| 106 | 14.93 | O 98% | 0.83 | 1.48 | 1.82 | 1.38 |
| 107 | 15.13 | O 96% | 0.68 | 0.75 | 1.12 | 0.85 |
| 108 | 15.18 | O 92% | 0.93 | 1.15 | 1.81 | 1.30 |
| 109 | 15.37 | O 92% | 1.03 | 1.00 | 1.69 | 1.24 |
| 110 | 15.46 | O 98% | 0.58 | 0.76 | 1.19 | 0.84 |
| 111 | 15.57 | O 90% | 1.08 | 0.84 | 1.75 | 1.22 |
| 112 | 15.74 | O 97% | 1.11 | 1.17 | 1.35 | 1.21 |
| 113 | 16.03 | O 93% | 1.16 | 0.87 | 1.26 | 1.10 |
| 114 | 16.13 | O 91% | 1.33 | 0.91 | 1.97 | 1.40 |
| 115 | 16.64 | O 89% | 1.35 | 1.08 | 1.63 | 1.35 |
| 116 | 17.34 | O 90% | 1.36 | 1.08 | 1.34 | 1.26 |
| 117 | 17.43 | O 96% | 1.40 | 0.87 | 1.89 | 1.38 |
| 118 | 17.75 | O 96% | 1.37 | 0.78 | 2.10 | 1.42 |
| 119 | 17.91 | O 94% | 1.11 | 0.84 | 1.55 | 1.17 |
| 120 | 18.13 | O 93% | 1.27 | 0.89 | 1.44 | 1.20 |
| 121 | 18.32 | O 89% | 1.74 | 0.92 | 1.43 | 1.36 |
| 122 | 18.63 | O 94% | 1.23 | 0.55 | 1.38 | 1.05 |
| 123 | 18.69 | O 92% | 1.47 | 0.83 | 1.35 | 1.22 |
| 124 | 18.98 | O 95% | 1.40 | 0.72 | 1.46 | 1.20 |
| 125 | 19.07 | O 91% | 1.37 | 0.73 | 1.17 | 1.09 |
| 126 | 19.30 | O 94% | 1.55 | 0.90 | 1.40 | 1.28 |
| 127 | 19.36 | O 91% | 1.33 | 0.72 | 1.05 | 1.03 |
| 128 | 19.40 | O 90% | 1.46 | 0.89 | 1.30 | 1.22 |
| 129 | 19.53 | O 90% | 1.39 | 0.85 | 1.00 | 1.08 |
| 130 | 19.78 | O 88% | 1.46 | 0.93 | 0.83 | 1.08 |
| 131 | 19.87 | O 86% | 1.26 | 0.82 | 0.86 | 0.98 |
| 132 | 19.89 | O 88% | 1.53 | 1.05 | 0.75 | 1.11 |
| 133 | 20.12 | O 96% | 1.61 | 1.00 | 1.22 | 1.28 |
| 134 | 23.31 | O 98% | 0.99 | 0.64 | 0.83 | 0.82 |
| 135 | 23.54 | O 99% | 1.07 | 0.69 | 0.85 | 0.87 |
| 136 | 23.64 | O 99% | 0.88 | 0.65 | 0.70 | 0.74 |
| 137 | 23.90 | O 99% | 0.94 | 0.70 | 0.69 | 0.77 |
| 138 | 23.93 | O 94% | 0.82 | 0.44 | 0.53 | 0.60 |
| 139 | 24.07 | O 93% | 0.88 | 0.49 | 0.56 | 0.64 |
| 140 | 24.22 | O 91% | 1.11 | 0.69 | 0.88 | 0.90 |
| 141 | 24.34 | O 94% | 1.37 | 0.70 | 1.04 | 1.04 |
| 142 | 24.87 | O 84% | 0.77 | 0.73 | 0.64 | 0.71 |
| 143 | 25.19 | O 80% | 0.71 | 0.67 | 0.62 | 0.67 |
| 144 | 25.34 | O 81% | 0.72 | 0.71 | 0.64 | 0.69 |

Over the whole mesh, with the branches numbered by frequency at each wave vector:

| Branch | Range (THz) | Mean γ | Its standard deviation | Heat capacity at 300 K (k) | Mostly |
| --- | --- | --- | --- | --- | --- |
| 1 | 0.34 to 2.57 | 1.64 | 0.54 | 0.991 | Eu 61% |
| 2 | 0.54 to 2.68 | 1.54 | 0.60 | 0.990 | Eu 62% |
| 3 | 1.05 to 2.92 | 1.34 | 0.33 | 0.988 | Eu 59% |
| 4 | 1.14 to 3.00 | 1.31 | 0.39 | 0.987 | Eu 60% |
| 5 | 1.36 to 3.05 | 1.33 | 0.31 | 0.985 | Eu 62% |
| 6 | 1.89 to 3.10 | 1.30 | 0.32 | 0.984 | Eu 60% |
| 7 | 2.09 to 3.15 | 1.44 | 0.28 | 0.982 | Eu 64% |
| 8 | 2.41 to 3.20 | 1.60 | 0.31 | 0.980 | Eu 61% |
| 9 | 2.68 to 3.34 | 1.57 | 0.35 | 0.979 | Eu 61% |
| 10 | 2.89 to 3.45 | 1.61 | 0.25 | 0.977 | Eu 61% |
| 11 | 3.22 to 3.58 | 1.64 | 0.32 | 0.976 | Eu 65% |
| 12 | 3.24 to 3.66 | 1.63 | 0.37 | 0.974 | Eu 62% |
| 13 | 3.34 to 3.68 | 1.58 | 0.35 | 0.973 | Eu 63% |
| 14 | 3.41 to 3.76 | 1.60 | 0.37 | 0.972 | Eu 63% |
| 15 | 3.56 to 3.88 | 1.53 | 0.32 | 0.970 | Eu 61% |
| 16 | 3.71 to 3.96 | 1.49 | 0.35 | 0.969 | Eu 56% |
| 17 | 3.77 to 4.11 | 1.50 | 0.31 | 0.967 | Eu 54% |
| 18 | 3.93 to 4.16 | 1.53 | 0.33 | 0.966 | Eu 54% |
| 19 | 4.01 to 4.24 | 1.50 | 0.25 | 0.964 | Eu 53% |
| 20 | 4.10 to 4.42 | 1.47 | 0.23 | 0.963 | Eu 49% |
| 21 | 4.16 to 4.53 | 1.45 | 0.23 | 0.961 | Eu 43% |
| 22 | 4.25 to 4.64 | 1.43 | 0.26 | 0.959 | Eu 42% |
| 23 | 4.33 to 4.71 | 1.41 | 0.22 | 0.957 | Nb 42% |
| 24 | 4.42 to 4.83 | 1.49 | 0.18 | 0.955 | Nb 40% |
| 25 | 4.65 to 4.97 | 1.32 | 0.29 | 0.952 | Nb 43% |
| 26 | 4.81 to 5.06 | 1.26 | 0.28 | 0.949 | Nb 42% |
| 27 | 4.92 to 5.43 | 1.10 | 0.24 | 0.946 | Nb 37% |
| 28 | 5.01 to 5.52 | 1.09 | 0.24 | 0.944 | Nb 36% |
| 29 | 5.12 to 5.73 | 1.17 | 0.28 | 0.941 | Nb 38% |
| 30 | 5.21 to 5.82 | 1.20 | 0.35 | 0.938 | Nb 38% |
| 31 | 5.31 to 5.95 | 1.14 | 0.34 | 0.935 | O 38% |
| 32 | 5.40 to 6.03 | 1.04 | 0.37 | 0.933 | O 43% |
| 33 | 5.61 to 6.15 | 1.34 | 0.51 | 0.931 | O 42% |
| 34 | 5.71 to 6.21 | 1.49 | 0.54 | 0.928 | O 41% |
| 35 | 5.83 to 6.30 | 1.44 | 0.50 | 0.926 | O 46% |
| 36 | 5.92 to 6.35 | 1.34 | 0.36 | 0.924 | O 44% |
| 37 | 6.00 to 6.44 | 1.28 | 0.34 | 0.922 | O 47% |
| 38 | 6.03 to 6.52 | 1.17 | 0.28 | 0.920 | O 50% |
| 39 | 6.13 to 6.59 | 1.10 | 0.28 | 0.917 | O 51% |
| 40 | 6.21 to 6.69 | 1.22 | 0.28 | 0.916 | O 48% |
| 41 | 6.26 to 6.84 | 1.10 | 0.29 | 0.914 | O 51% |
| 42 | 6.34 to 6.95 | 1.00 | 0.32 | 0.911 | O 48% |
| 43 | 6.47 to 7.24 | 0.62 | 0.28 | 0.905 | O 58% |
| 44 | 6.57 to 7.32 | 0.58 | 0.16 | 0.901 | O 62% |
| 45 | 6.81 to 7.46 | 0.67 | 0.22 | 0.896 | O 69% |
| 46 | 7.06 to 7.51 | 0.67 | 0.31 | 0.893 | O 68% |
| 47 | 7.25 to 7.61 | 0.73 | 0.36 | 0.890 | O 67% |
| 48 | 7.39 to 7.70 | 0.78 | 0.32 | 0.887 | O 67% |
| 49 | 7.51 to 7.79 | 0.83 | 0.37 | 0.884 | O 66% |
| 50 | 7.61 to 7.85 | 0.83 | 0.29 | 0.882 | O 67% |
| 51 | 7.71 to 7.92 | 0.82 | 0.30 | 0.880 | O 68% |
| 52 | 7.81 to 7.98 | 0.85 | 0.43 | 0.877 | O 70% |
| 53 | 7.87 to 8.15 | 0.77 | 0.33 | 0.874 | O 66% |
| 54 | 7.94 to 8.26 | 0.81 | 0.26 | 0.871 | O 68% |
| 55 | 8.00 to 8.36 | 1.00 | 0.30 | 0.868 | O 69% |
| 56 | 8.09 to 8.42 | 1.07 | 0.26 | 0.866 | O 64% |
| 57 | 8.18 to 8.59 | 1.21 | 0.34 | 0.863 | O 69% |
| 58 | 8.34 to 8.66 | 1.27 | 0.37 | 0.860 | O 71% |
| 59 | 8.41 to 8.76 | 1.30 | 0.42 | 0.857 | O 71% |
| 60 | 8.49 to 8.83 | 1.25 | 0.31 | 0.853 | O 73% |
| 61 | 8.54 to 8.90 | 1.08 | 0.26 | 0.851 | O 74% |
| 62 | 8.57 to 9.06 | 1.23 | 0.23 | 0.847 | O 76% |
| 63 | 8.61 to 9.13 | 1.35 | 0.30 | 0.845 | O 76% |
| 64 | 8.67 to 9.21 | 1.41 | 0.32 | 0.842 | O 75% |
| 65 | 8.81 to 9.36 | 1.27 | 0.43 | 0.839 | O 74% |
| 66 | 8.88 to 9.54 | 1.26 | 0.36 | 0.835 | O 75% |
| 67 | 9.10 to 9.60 | 1.38 | 0.28 | 0.832 | O 75% |
| 68 | 9.17 to 9.71 | 1.40 | 0.25 | 0.829 | O 73% |
| 69 | 9.31 to 9.81 | 1.40 | 0.25 | 0.826 | O 74% |
| 70 | 9.54 to 9.93 | 1.38 | 0.20 | 0.821 | O 79% |
| 71 | 9.63 to 10.03 | 1.34 | 0.18 | 0.816 | O 80% |
| 72 | 9.85 to 10.13 | 1.32 | 0.21 | 0.811 | O 80% |
| 73 | 9.94 to 10.27 | 1.39 | 0.18 | 0.807 | O 82% |
| 74 | 10.10 to 10.45 | 1.35 | 0.14 | 0.802 | O 82% |
| 75 | 10.28 to 10.66 | 1.36 | 0.20 | 0.797 | O 78% |
| 76 | 10.32 to 10.75 | 1.37 | 0.11 | 0.794 | O 80% |
| 77 | 10.49 to 10.78 | 1.41 | 0.12 | 0.790 | O 83% |
| 78 | 10.67 to 10.86 | 1.36 | 0.20 | 0.786 | O 80% |
| 79 | 10.83 to 11.04 | 1.33 | 0.13 | 0.780 | O 85% |
| 80 | 10.89 to 11.23 | 1.32 | 0.17 | 0.775 | O 86% |
| 81 | 11.05 to 11.35 | 1.32 | 0.18 | 0.770 | O 85% |
| 82 | 11.14 to 11.59 | 1.22 | 0.15 | 0.765 | O 86% |
| 83 | 11.21 to 11.72 | 1.22 | 0.12 | 0.760 | O 86% |
| 84 | 11.31 to 11.79 | 1.14 | 0.13 | 0.756 | O 85% |
| 85 | 11.41 to 11.97 | 1.13 | 0.11 | 0.750 | O 86% |
| 86 | 11.52 to 12.13 | 1.24 | 0.12 | 0.746 | O 82% |
| 87 | 11.56 to 12.33 | 1.32 | 0.16 | 0.740 | O 82% |
| 88 | 11.81 to 12.41 | 1.42 | 0.14 | 0.735 | O 84% |
| 89 | 11.90 to 12.69 | 1.41 | 0.12 | 0.728 | O 83% |
| 90 | 12.06 to 12.81 | 1.43 | 0.13 | 0.724 | O 80% |
| 91 | 12.25 to 12.92 | 1.45 | 0.20 | 0.718 | O 86% |
| 92 | 12.31 to 13.01 | 1.45 | 0.16 | 0.713 | O 89% |
| 93 | 12.76 to 13.15 | 1.52 | 0.12 | 0.706 | O 88% |
| 94 | 12.80 to 13.20 | 1.47 | 0.11 | 0.704 | O 89% |
| 95 | 12.84 to 13.38 | 1.44 | 0.19 | 0.700 | O 88% |
| 96 | 12.92 to 13.45 | 1.46 | 0.18 | 0.695 | O 90% |
| 97 | 13.16 to 13.76 | 1.37 | 0.16 | 0.688 | O 93% |
| 98 | 13.46 to 13.87 | 1.42 | 0.15 | 0.681 | O 92% |
| 99 | 13.52 to 14.01 | 1.34 | 0.10 | 0.676 | O 93% |
| 100 | 13.54 to 14.21 | 1.35 | 0.10 | 0.671 | O 93% |
| 101 | 13.88 to 14.30 | 1.30 | 0.07 | 0.666 | O 95% |
| 102 | 13.98 to 14.48 | 1.34 | 0.08 | 0.661 | O 94% |
| 103 | 14.15 to 14.66 | 1.23 | 0.13 | 0.655 | O 94% |
| 104 | 14.27 to 14.80 | 1.16 | 0.17 | 0.647 | O 95% |
| 105 | 14.74 to 15.04 | 1.08 | 0.18 | 0.639 | O 94% |
| 106 | 14.78 to 15.18 | 1.00 | 0.20 | 0.634 | O 96% |
| 107 | 14.85 to 15.26 | 0.95 | 0.12 | 0.631 | O 95% |
| 108 | 14.87 to 15.38 | 0.95 | 0.15 | 0.627 | O 96% |
| 109 | 14.97 to 15.44 | 0.95 | 0.13 | 0.623 | O 96% |
| 110 | 15.00 to 15.57 | 1.01 | 0.09 | 0.620 | O 95% |
| 111 | 15.31 to 15.70 | 1.16 | 0.12 | 0.615 | O 92% |
| 112 | 15.32 to 15.91 | 1.18 | 0.12 | 0.609 | O 91% |
| 113 | 15.68 to 16.46 | 1.25 | 0.08 | 0.593 | O 92% |
| 114 | 16.13 to 16.90 | 1.38 | 0.07 | 0.577 | O 89% |
| 115 | 16.63 to 17.24 | 1.36 | 0.11 | 0.562 | O 89% |
| 116 | 16.88 to 17.53 | 1.33 | 0.09 | 0.552 | O 91% |
| 117 | 17.27 to 17.84 | 1.25 | 0.04 | 0.538 | O 91% |
| 118 | 17.46 to 18.30 | 1.25 | 0.04 | 0.526 | O 91% |
| 119 | 17.85 to 18.43 | 1.25 | 0.03 | 0.517 | O 91% |
| 120 | 17.91 to 18.64 | 1.23 | 0.05 | 0.510 | O 92% |
| 121 | 18.35 to 18.78 | 1.21 | 0.07 | 0.502 | O 92% |
| 122 | 18.42 to 18.94 | 1.18 | 0.09 | 0.497 | O 92% |
| 123 | 18.73 to 19.11 | 1.15 | 0.05 | 0.491 | O 92% |
| 124 | 18.91 to 19.22 | 1.16 | 0.04 | 0.487 | O 92% |
| 125 | 19.05 to 19.29 | 1.13 | 0.06 | 0.481 | O 91% |
| 126 | 19.14 to 19.50 | 1.11 | 0.05 | 0.477 | O 90% |
| 127 | 19.35 to 19.65 | 1.03 | 0.07 | 0.471 | O 89% |
| 128 | 19.40 to 19.72 | 1.04 | 0.06 | 0.466 | O 89% |
| 129 | 19.55 to 20.63 | 1.05 | 0.04 | 0.453 | O 91% |
| 130 | 19.78 to 21.15 | 1.02 | 0.05 | 0.442 | O 90% |
| 131 | 19.93 to 21.20 | 0.98 | 0.06 | 0.434 | O 90% |
| 132 | 20.08 to 21.77 | 1.06 | 0.11 | 0.424 | O 90% |
| 133 | 20.16 to 21.94 | 0.99 | 0.09 | 0.414 | O 89% |
| 134 | 21.38 to 23.28 | 0.90 | 0.07 | 0.388 | O 89% |
| 135 | 21.78 to 23.54 | 0.83 | 0.10 | 0.370 | O 91% |
| 136 | 22.19 to 23.67 | 0.89 | 0.11 | 0.355 | O 93% |
| 137 | 23.45 to 23.95 | 0.75 | 0.04 | 0.340 | O 95% |
| 138 | 23.72 to 24.04 | 0.76 | 0.04 | 0.335 | O 95% |
| 139 | 23.82 to 24.22 | 0.76 | 0.02 | 0.331 | O 95% |
| 140 | 23.90 to 24.45 | 0.75 | 0.02 | 0.327 | O 94% |
| 141 | 23.97 to 24.67 | 0.77 | 0.07 | 0.324 | O 94% |
| 142 | 24.05 to 24.81 | 0.77 | 0.04 | 0.321 | O 93% |
| 143 | 24.12 to 25.46 | 0.76 | 0.05 | 0.316 | O 91% |
| 144 | 24.25 to 25.81 | 0.78 | 0.04 | 0.310 | O 90% |

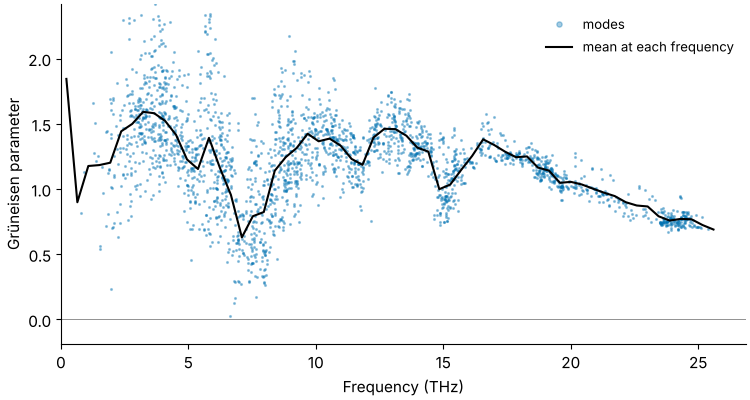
The volume Grüneisen parameters of 2,500 modes of S3 picked at random from the mesh, of which 9 lie outside the plot. A positive one softens as the crystal swells. Modes with a negative one hold 0.0% of the heat capacity at 300 K.

#### Expansion to first order

Warming at a fixed cell builds up a thermal pressure, positive in compression, whose slope with temperature is Σ c·γᵢ/V over the modes, where c is a mode's heat capacity. Letting the cell yield turns that into α = S·Σ c·γ/V. At 300 K, Cv = 2.2591 k per atom and V = 12.028 Å³ per atom, so Cv/V = 2.5931 MPa/K.

| Direction | γ, weighted by heat capacity | Thermal pressure's slope (MPa/K) | α (10⁻⁶/K) |
| --- | --- | --- | --- |
| xx | 1.239 | 3.213 | 4.31 |
| yy | 1.201 | 3.115 | 9.13 |
| zz | 1.275 | 3.305 | 5.34 |
| yz | 0.000 | 0.000 | 0.00 |
| xz | −0.142 | −0.367 | −3.26 |
| xy | 0.000 | 0.000 | 0.00 |

The first three add up to a volume coefficient of 18.8×10⁻⁶/K, and the shears are engineering strains. The tensor's principal values are 3.1, 6.5, 9.1×10⁻⁶/K. Zero-point motion alone swells the static cell by 0.60% in volume. The heat capacity at constant pressure adds T·V·α·C·α, which is 0.0160 k per atom at 300 K.

| T (K) | γ = αBV/Cv | α along a (10⁻⁶/K) | along b | along c | α volume | Volume over the static one (%) | Cp (J/(K mol of atoms)) |
| --- | --- | --- | --- | --- | --- | --- | --- |
| 30 | 1.523 | 0.12 | 0.70 | 0.05 | 0.87 | 0.603 | 0.702 |
| 40 | 1.517 | 0.28 | 1.41 | 0.14 | 1.82 | 0.605 | 1.466 |
| 50 | 1.481 | 0.48 | 2.14 | 0.26 | 2.86 | 0.607 | 2.362 |
| 75 | 1.388 | 1.02 | 3.74 | 0.75 | 5.46 | 0.617 | 4.809 |
| 100 | 1.331 | 1.55 | 4.99 | 1.41 | 7.87 | 0.634 | 7.238 |
| 125 | 1.298 | 2.04 | 5.98 | 2.14 | 10.05 | 0.656 | 9.481 |
| 150 | 1.277 | 2.49 | 6.76 | 2.85 | 11.96 | 0.684 | 11.480 |
| 200 | 1.251 | 3.25 | 7.89 | 4.03 | 15.02 | 0.752 | 14.741 |
| 250 | 1.234 | 3.85 | 8.63 | 4.90 | 17.21 | 0.833 | 17.150 |
| 300 | 1.222 | 4.30 | 9.13 | 5.52 | 18.78 | 0.923 | 18.916 |
| 350 | 1.214 | 4.64 | 9.48 | 5.96 | 19.91 | 1.020 | 20.218 |
| 400 | 1.208 | 4.89 | 9.73 | 6.28 | 20.73 | 1.122 | 21.195 |
| 450 | 1.204 | 5.09 | 9.91 | 6.51 | 21.35 | 1.227 | 21.940 |
| 500 | 1.201 | 5.24 | 10.05 | 6.69 | 21.82 | 1.335 | 22.521 |
| 600 | 1.196 | 5.45 | 10.24 | 6.94 | 22.48 | 1.557 | 23.356 |
| 700 | 1.193 | 5.59 | 10.36 | 7.10 | 22.89 | 1.784 | 23.921 |
| 800 | 1.191 | 5.68 | 10.44 | 7.20 | 23.17 | 2.014 | 24.327 |
| 900 | 1.190 | 5.75 | 10.50 | 7.28 | 23.37 | 2.247 | 24.636 |
| 1000 | 1.189 | 5.80 | 10.54 | 7.33 | 23.52 | 2.481 | 24.882 |

Under 30 K the mesh is too coarse for the few modes that count.

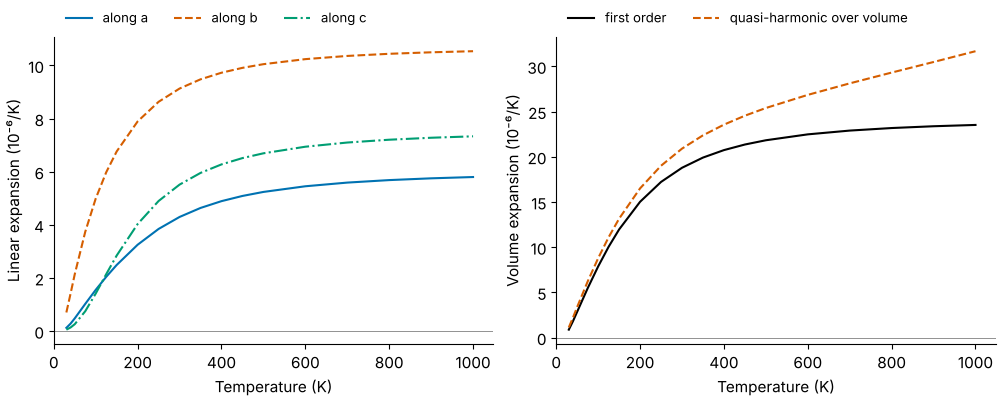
The coefficients of thermal expansion of S3, along the conventional cell's axes to first order (left) and of its volume (right). The quasi-harmonic curve ends where its least free energy leaves the volumes in the fit, or at 1,000 K.

#### The quasi-harmonic approximation over volume

At each of these volumes the cell's shape and the atoms were relaxed in the static potential, and the phonons were calculated again. Energies are in meV per atom, the static one being measured from the static minimum.

| Change (%) | Volume (Å³/atom) | Static energy | Static pressure (GPa) | Lowest mode (THz) | Mean (THz) | Phonons' free energy at 0 K | 300 K | 600 K | 900 K | In the fit |
| --- | --- | --- | --- | --- | --- | --- | --- | --- | --- | --- |
| −3.5 | 11.607 | 8.27 | 6.487 | 0.36 | 11.638 | 72.20 | 48.35 | −30.92 | −146.62 | yes |
| −2.0 | 11.788 | 2.63 | 3.562 | 0.35 | 11.441 | 70.98 | 46.58 | −33.86 | −150.85 | yes |
| −1.0 | 11.908 | 0.65 | 1.735 | 0.35 | 11.317 | 70.20 | 45.45 | −35.74 | −153.56 | yes |
| 0.0 | 12.028 | 0.00 | 0.000 | 0.34 | 11.194 | 69.44 | 44.30 | −37.68 | −156.34 | yes |
| 1.0 | 12.148 | 0.63 | −1.641 | 0.34 | 11.071 | 68.68 | 43.12 | −39.67 | −159.22 | yes |
| 2.0 | 12.269 | 2.44 | −3.190 | 0.33 | 10.951 | 67.94 | 41.93 | −41.69 | −162.15 | yes |
| 3.5 | 12.449 | 7.27 | −5.343 | 0.31 | 10.775 | 66.84 | 40.12 | −44.81 | −166.68 | yes |
| 5.0 | 12.630 | 14.40 | −7.292 | 0.29 | 10.603 | 65.78 | 38.27 | −48.05 | −171.39 | yes |
| 7.0 | 12.870 | 27.11 | −9.580 | 0.24 | 10.384 | 64.41 | 35.72 | −52.57 | −178.00 | yes |
| 9.5 | 13.171 | 47.40 | −11.943 | 0.12i | 10.125 | 62.81 | 32.28 | −58.81 | −187.15 | no |

Modes that are imaginary or under 0.1 THz are left out of the sums, and take their entropy with them. So the fit uses the longest run of volumes round the static one in which a real lowest mode keeps a third of its frequency, the share that is left out changes by under 0.05%, the cell relaxed, and the results lie on smooth curves.

The static energy is fitted by a third-order Birch–Murnaghan curve, which gives the calculated pressures within 0.06 GPa, and the phonons' free energy by a parabola, which misses it at 300 K by at most 0.038 meV per atom. Their sum F is least at the equilibrium volume. There B = V·∂²F/∂V², α = (∂s/∂V)/B with s the entropy, and Cp = Cv + T·V·B·α².

| T (K) | Volume (Å³/atom) | B (GPa) | α volume (10⁻⁶/K) | The same to first order | Cp (J/(K mol of atoms)) |
| --- | --- | --- | --- | --- | --- |
| 0 | 12.1003 | 165.1 | 0.0 | 0.0 | 0.000 |
| 50 | 12.1010 | 164.8 | 3.4 | 2.9 | 2.403 |
| 75 | 12.1026 | 164.4 | 6.2 | 5.5 | 4.869 |
| 100 | 12.1048 | 164.0 | 8.8 | 7.9 | 7.314 |
| 125 | 12.1079 | 163.4 | 11.1 | 10.0 | 9.568 |
| 150 | 12.1114 | 162.8 | 13.2 | 12.0 | 11.576 |
| 200 | 12.1205 | 161.4 | 16.5 | 15.0 | 14.846 |
| 250 | 12.1313 | 160.0 | 19.0 | 17.2 | 17.259 |
| 300 | 12.1433 | 158.5 | 20.9 | 18.8 | 19.027 |
| 350 | 12.1565 | 157.0 | 22.4 | 19.9 | 20.333 |
| 400 | 12.1704 | 155.4 | 23.5 | 20.7 | 21.313 |
| 450 | 12.1853 | 153.9 | 24.5 | 21.4 | 22.065 |
| 500 | 12.2004 | 152.3 | 25.4 | 21.8 | 22.655 |
| 600 | 12.2323 | 149.1 | 26.8 | 22.5 | 23.514 |
| 700 | 12.2661 | 145.8 | 28.1 | 22.9 | 24.113 |
| 800 | 12.3015 | 142.4 | 29.3 | 23.2 | 24.565 |
| 900 | 12.3381 | 139.0 | 30.5 | 23.4 | 24.930 |
| 1000 | 12.3766 | 135.5 | 31.7 | 23.5 | 25.245 |

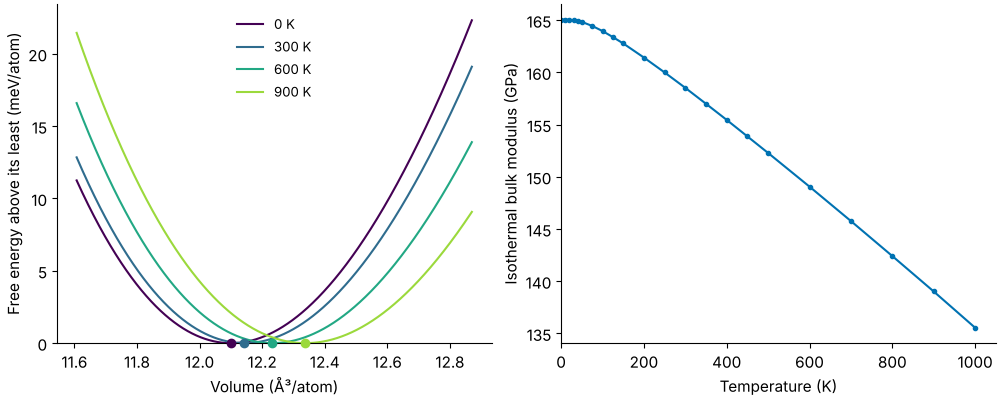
The fitted quasi-harmonic free energy of S3 against volume, each curve measured from its own lowest value, with a dot on each minimum that lies inside the range (left). The bulk modulus is the curvature at the minimum (right).

#### Error bars

The first-order calculation was repeated with a supercell of 384 atoms, a mesh of 8×8×2 and strains of ±1.0%. Its lowest mode is 0.54 THz. At 300 K the two runs give the following.

| Run | α along a (10⁻⁶/K) | along b | along c | α volume | γ = αBV/Cv | Static B (GPa) | Cp (J/(K mol of atoms)) | Entropy (J/(K mol of atoms)) |
| --- | --- | --- | --- | --- | --- | --- | --- | --- |
| Main | 4.30 | 9.13 | 5.52 | 18.78 | 1.22 | 168.80 | 18.92 | 18.41 |
| Repeated | 4.31 | 9.14 | 5.46 | 18.75 | 1.22 | 168.75 | 18.92 | 18.43 |

The fit over volume was repeated without an outer volume.

| Fit | B (GPa) | α volume (10⁻⁶/K) |
| --- | --- | --- |
| All volumes | 158.52 | 20.90 |
| Without the smallest | 158.62 | 20.64 |
| Without the largest | 159.21 | 20.73 |

| Value | Source | Arithmetic | Change |
| --- | --- | --- | --- |
| Volume expansion, first order (10⁻⁶/K) | supercell, mesh and strain | 18.75 − 18.78 | −0.03 |
| Volume expansion, first order (10⁻⁶/K) | the two theories | 20.90 − 18.78 | 2.12 |
| Volume expansion, quasi-harmonic over volume (10⁻⁶/K) | the two theories | 18.78 − 20.90 | −2.12 |
| Volume expansion, quasi-harmonic over volume (10⁻⁶/K) | the fit's range | 20.64 − 20.90 | −0.26 |
| Grüneisen parameter, αBV/Cv | supercell, mesh and strain | 1.22 − 1.22 | 0.00 |
| Grüneisen parameter, αBV/Cv | the two theories | 2.12 × 0.0651, which is BV/Cv in 10⁶ K | 0.14 |
| Cp (J/(K mol of atoms)) | supercell, mesh and strain | 18.92 − 18.92 | 0.00 |
| Cp (J/(K mol of atoms)) | the expansion's bar | 2 × 2.12/18.78 × 0.13, which is Cp − Cv | 0.03 |
| Vibrational entropy (J/(K mol of atoms)) | supercell, mesh and strain | 18.43 − 18.41 | 0.02 |
| Static bulk modulus (GPa) | supercell, mesh and strain | 168.75 − 168.80 | −0.05 |
| Bulk modulus, quasi-harmonic over volume (GPa) | the fit's range | 159.21 − 158.52 | 0.69 |

A value's bar is the root of the sum of the squares of its changes, and at least one in the last place that is printed.

### The polymorph's values

| At 300 K | Value | Error bar | The bar covers |
| --- | --- | --- | --- |
| Volume expansion, first order (10⁻⁶/K) | 18.8 | ±2.1 | supercell, mesh and strain; the two theories |
| Volume expansion, quasi-harmonic over volume (10⁻⁶/K) | 20.9 | ±2.1 | the two theories; the fit's range |
| Grüneisen parameter, αBV/Cv | 1.22 | ±0.14 | supercell, mesh and strain; the two theories |
| Cp (J/(K mol of atoms)) | 18.92 | ±0.03 | supercell, mesh and strain; the expansion's bar |
| Vibrational entropy (J/(K mol of atoms)) | 18.41 | ±0.02 | supercell, mesh and strain |
| Static bulk modulus (GPa) | 168.8 | ±0.1 | supercell, mesh and strain |
| Bulk modulus, quasi-harmonic over volume (GPa) | 158.5 | ±0.7 | the fit's range |
| Cp (J/(g K)) | 0.400 | ±0.001 | supercell, mesh and strain; the expansion's bar |
| Debye temperature of the hot limit, from the mean square frequency (K) | 792 | not calculated | nothing |

The linear expansion of S3 at 300 K, to first order and in 10⁻⁶/K, is:

| Run | Along a | Along b | Along c | Least principal value | Middle | Greatest |
| --- | --- | --- | --- | --- | --- | --- |
| Main | 4.3 | 9.1 | 5.5 | 3.1 | 6.5 | 9.1 |
| Repeated with other settings | 4.3 | 9.1 | 5.5 | 3.1 | 6.5 | 9.1 |

No bar covers anharmonicity beyond the quasi-harmonic level or the functional's error. The potential has no spins, so magnetic order, its heat capacity and its coupling to the lattice are left out. No separate long-range electric term is added to the phonons, so the splitting of longitudinal from transverse optical modes is missing at Γ and rough near it. Values above room temperature assume that the phase survives. The electrons' heat capacity is left out.

## Thermal conductivity of the lattice of polymorph S3

The phonons here are calculated in the learned interatomic potential that was used for the structure search.

Phonons carry heat in two ways. Each mode travels as a particle until it is scattered, which gives κ = Σ c·v·v·τ/V from its heat capacity c, group velocity v and lifetime τ. Where branches lie closer together than their widths, heat also passes between them like a wave. That second part, the coherence, comes from the terms of the Green–Kubo formula that join two different branches at one wave vector, each weighted by a Lorentzian of their difference in frequency with the sum of their widths. It is negligible in simple crystals, but its share grows with temperature, and it can dominate in large or soft cells. Both need the modes' widths, and so the cubic part of the energy.

### Polymorph S3

The structure (48 atoms in the primitive cell) is at rest in the potential, and its harmonic constants come from a supercell of 576 atoms.

#### How anharmonic it is

Six supercells were drawn at each temperature from the harmonic phonons' own distribution of displacements, with zero-point motion and without modes under 0.3 THz. The measure is the rms of the force that the harmonic constants miss, over the rms of the whole force. Perturbation theory is taken here to be rough where that passes 0.4.

| T (K) | All atoms | O | Cr | Nb | Eu |
| --- | --- | --- | --- | --- | --- |
| 100 | 0.171 | 0.156 | 0.185 | 0.196 | 0.177 |
| 300 | 0.203 | 0.194 | 0.194 | 0.215 | 0.226 |
| 600 | 0.261 | 0.255 | 0.252 | 0.260 | 0.298 |

#### Third-order force constants

Each atom of the primitive cell was moved by ±0.03 Å along each axis, together with each atom within 4.79 Å of it, in a supercell of 288 atoms. That took 66,960 supercells. From the force F on a third atom, Φ = −[F(+,+) − F(+,−) − F(−,+) + F(−,−)]/(4h²), where h is the step. The constants were kept for the 34,614 ordered sets of three atoms, the first in the primitive cell, that all lie within that range of one another. They should not depend on the order of the three, and averaging over the orders changed them by 0.35%. They should also sum to zero over any one atom, since moving the whole crystal costs nothing. The cut-off breaks that rule slightly, and restoring it changed them by 2.24%.

#### Widths

A mode decays into two others, or merges with one, at a rate given by the golden rule, and its width is that rate over 2π. The sum runs over a mesh of 84 wave vectors, of which 28 are distinct, with tetrahedra for the conservation of energy. Natural isotopes add a width that doesn't depend on temperature. Widths here are full widths in THz, and a lifetime is τ = 1/(2π × width). These are the optical modes at Γ. The rule fails for a mode that is wider than its frequency, and overstates the isotopes' width in a flat branch. No separate long-range electric term is added to the phonons, so the splitting of longitudinal from transverse optical modes is missing at Γ and rough near it.

| Mode | THz | Width at 100 K | 300 K | 600 K | From isotopes | Lifetime at 300 K (ps) |
| --- | --- | --- | --- | --- | --- | --- |
| 4 | 1.60 | 0.0036 | 0.0192 | 0.0421 | 0.0000 | 8.27 |
| 5 | 1.64 | 0.0047 | 0.0228 | 0.0487 | 0.0000 | 6.99 |
| 6 | 1.69 | 0.0027 | 0.0162 | 0.0358 | 0.0000 | 9.80 |
| 7 | 1.74 | 0.0017 | 0.0110 | 0.0248 | 0.0000 | 14.4 |
| 8 | 2.76 | 0.0096 | 0.0499 | 0.1081 | 0.0001 | 3.18 |
| 9 | 2.92 | 0.0067 | 0.0401 | 0.0881 | 0.0001 | 3.96 |
| 10 | 3.17 | 0.0025 | 0.0151 | 0.0337 | 0.0002 | 10.4 |
| 11 | 3.38 | 0.0137 | 0.0675 | 0.1443 | 0.0001 | 2.35 |
| 12 | 3.46 | 0.0093 | 0.0497 | 0.1084 | 0.0002 | 3.19 |
| 13 | 3.51 | 0.0034 | 0.0180 | 0.0393 | 0.0001 | 8.78 |
| 14 | 3.65 | 0.0060 | 0.0329 | 0.0721 | 0.0004 | 4.78 |
| 15 | 3.71 | 0.0086 | 0.0484 | 0.1063 | 0.0000 | 3.28 |
| 16 | 3.76 | 0.0112 | 0.0558 | 0.1198 | 0.0001 | 2.84 |
| 17 | 3.85 | 0.0115 | 0.0627 | 0.1357 | 0.0004 | 2.52 |
| 18 | 4.00 | 0.0167 | 0.0883 | 0.1907 | 0.0003 | 1.80 |
| 19 | 4.01 | 0.0116 | 0.0657 | 0.1435 | 0.0004 | 2.41 |
| 20 | 4.25 | 0.0083 | 0.0480 | 0.1064 | 0.0004 | 3.28 |
| 21 | 4.35 | 0.0168 | 0.0940 | 0.2066 | 0.0001 | 1.69 |
| 22 | 4.40 | 0.0089 | 0.0530 | 0.1181 | 0.0002 | 2.99 |
| 23 | 4.46 | 0.0092 | 0.0571 | 0.1307 | 0.0002 | 2.78 |
| 24 | 4.78 | 0.0127 | 0.0745 | 0.1678 | 0.0001 | 2.14 |
| 25 | 4.87 | 0.0077 | 0.0457 | 0.1027 | 0.0002 | 3.47 |
| 26 | 4.91 | 0.0112 | 0.0645 | 0.1434 | 0.0002 | 2.46 |
| 27 | 4.97 | 0.0090 | 0.0506 | 0.1119 | 0.0002 | 3.13 |
| 28 | 5.11 | 0.0088 | 0.0527 | 0.1229 | 0.0001 | 3.02 |
| 29 | 5.31 | 0.0277 | 0.1224 | 0.2617 | 0.0002 | 1.30 |
| 30 | 5.34 | 0.0264 | 0.1367 | 0.3030 | 0.0000 | 1.16 |
| 31 | 5.40 | 0.0167 | 0.0961 | 0.2175 | 0.0000 | 1.66 |
| 32 | 5.53 | 0.0195 | 0.1052 | 0.2315 | 0.0001 | 1.51 |
| 33 | 5.75 | 0.0312 | 0.1460 | 0.3158 | 0.0001 | 1.09 |
| 34 | 5.83 | 0.0197 | 0.0959 | 0.2105 | 0.0002 | 1.66 |
| 35 | 5.91 | 0.0247 | 0.1228 | 0.2704 | 0.0001 | 1.29 |
| 36 | 5.97 | 0.0272 | 0.1119 | 0.2377 | 0.0001 | 1.42 |
| 37 | 6.04 | 0.0191 | 0.0960 | 0.2130 | 0.0002 | 1.65 |
| 38 | 6.09 | 0.0175 | 0.0875 | 0.1913 | 0.0002 | 1.81 |
| 39 | 6.12 | 0.0258 | 0.1202 | 0.2623 | 0.0002 | 1.32 |
| 40 | 6.22 | 0.0246 | 0.1029 | 0.2203 | 0.0002 | 1.54 |
| 41 | 6.26 | 0.0278 | 0.1279 | 0.2777 | 0.0002 | 1.24 |
| 42 | 6.31 | 0.0277 | 0.1150 | 0.2454 | 0.0002 | 1.38 |
| 43 | 6.40 | 0.0267 | 0.1159 | 0.2506 | 0.0003 | 1.37 |
| 44 | 6.54 | 0.0380 | 0.1564 | 0.3326 | 0.0002 | 1.02 |
| 45 | 6.73 | 0.0319 | 0.1268 | 0.2722 | 0.0001 | 1.25 |
| 46 | 7.22 | 0.0593 | 0.2057 | 0.4307 | 0.0002 | 0.773 |
| 47 | 7.23 | 0.0150 | 0.0776 | 0.1740 | 0.0004 | 2.04 |
| 48 | 7.55 | 0.0526 | 0.1776 | 0.3720 | 0.0003 | 0.894 |
| 49 | 7.61 | 0.0625 | 0.2100 | 0.4395 | 0.0004 | 0.756 |
| 50 | 7.70 | 0.0411 | 0.1467 | 0.3108 | 0.0011 | 1.08 |
| 51 | 7.91 | 0.0383 | 0.1578 | 0.3397 | 0.0005 | 1.01 |
| 52 | 7.93 | 0.0566 | 0.1925 | 0.4063 | 0.0003 | 0.825 |
| 53 | 8.01 | 0.0294 | 0.1199 | 0.2602 | 0.0007 | 1.32 |
| 54 | 8.05 | 0.0184 | 0.0908 | 0.2043 | 0.0011 | 1.73 |
| 55 | 8.15 | 0.0431 | 0.1499 | 0.3164 | 0.0003 | 1.06 |
| 56 | 8.24 | 0.0492 | 0.1725 | 0.3663 | 0.0005 | 0.920 |
| 57 | 8.26 | 0.0265 | 0.1082 | 0.2361 | 0.0005 | 1.47 |
| 58 | 8.38 | 0.0430 | 0.1621 | 0.3498 | 0.0009 | 0.976 |
| 59 | 8.40 | 0.0181 | 0.0818 | 0.1822 | 0.0006 | 1.93 |
| 60 | 8.46 | 0.0407 | 0.1419 | 0.3010 | 0.0004 | 1.12 |
| 61 | 8.50 | 0.0301 | 0.1191 | 0.2592 | 0.0006 | 1.33 |
| 62 | 8.55 | 0.0471 | 0.1563 | 0.3297 | 0.0005 | 1.01 |
| 63 | 8.59 | 0.0270 | 0.1099 | 0.2402 | 0.0005 | 1.44 |
| 64 | 8.65 | 0.0462 | 0.1508 | 0.3162 | 0.0003 | 1.05 |
| 65 | 8.79 | 0.0290 | 0.1095 | 0.2353 | 0.0002 | 1.45 |
| 66 | 8.80 | 0.0354 | 0.1294 | 0.2772 | 0.0004 | 1.23 |
| 67 | 9.09 | 0.0281 | 0.1178 | 0.2597 | 0.0007 | 1.34 |
| 68 | 9.17 | 0.0576 | 0.2126 | 0.4519 | 0.0002 | 0.748 |
| 69 | 9.43 | 0.0617 | 0.2036 | 0.4269 | 0.0003 | 0.781 |
| 70 | 9.54 | 0.0529 | 0.1991 | 0.4306 | 0.0005 | 0.797 |
| 71 | 9.61 | 0.0458 | 0.1506 | 0.3205 | 0.0012 | 1.05 |
| 72 | 9.87 | 0.0366 | 0.1224 | 0.2609 | 0.0015 | 1.28 |
| 73 | 10.08 | 0.0619 | 0.1819 | 0.3778 | 0.0007 | 0.872 |
| 74 | 10.17 | 0.0439 | 0.1684 | 0.3680 | 0.0006 | 0.942 |
| 75 | 10.50 | 0.1089 | 0.3010 | 0.6188 | 0.0009 | 0.527 |
| 76 | 10.57 | 0.0844 | 0.2452 | 0.5089 | 0.0008 | 0.647 |
| 77 | 10.62 | 0.0538 | 0.1845 | 0.3965 | 0.0015 | 0.855 |
| 78 | 10.77 | 0.0502 | 0.1608 | 0.3410 | 0.0013 | 0.982 |
| 79 | 10.94 | 0.0596 | 0.1915 | 0.4013 | 0.0010 | 0.827 |
| 80 | 11.04 | 0.0694 | 0.2050 | 0.4274 | 0.0005 | 0.774 |
| 81 | 11.23 | 0.0609 | 0.1902 | 0.4080 | 0.0011 | 0.832 |
| 82 | 11.35 | 0.0561 | 0.1782 | 0.3845 | 0.0008 | 0.889 |
| 83 | 11.72 | 0.1145 | 0.3067 | 0.6327 | 0.0007 | 0.518 |
| 84 | 11.79 | 0.0760 | 0.2065 | 0.4240 | 0.0013 | 0.766 |
| 85 | 11.98 | 0.0938 | 0.2454 | 0.4995 | 0.0006 | 0.647 |
| 86 | 12.01 | 0.1118 | 0.2786 | 0.5648 | 0.0009 | 0.570 |
| 87 | 12.16 | 0.0826 | 0.2105 | 0.4274 | 0.0006 | 0.754 |
| 88 | 12.28 | 0.0448 | 0.1500 | 0.3276 | 0.0027 | 1.04 |
| 89 | 12.37 | 0.0830 | 0.2371 | 0.5001 | 0.0010 | 0.668 |
| 90 | 12.46 | 0.0838 | 0.2166 | 0.4434 | 0.0008 | 0.732 |
| 91 | 12.64 | 0.0809 | 0.2152 | 0.4446 | 0.0011 | 0.736 |
| 92 | 12.67 | 0.0739 | 0.2153 | 0.4537 | 0.0009 | 0.736 |
| 93 | 12.71 | 0.0777 | 0.2056 | 0.4229 | 0.0008 | 0.771 |
| 94 | 12.78 | 0.0596 | 0.1685 | 0.3528 | 0.0014 | 0.936 |
| 95 | 12.83 | 0.0458 | 0.1403 | 0.3028 | 0.0015 | 1.12 |
| 96 | 12.86 | 0.0762 | 0.2234 | 0.4773 | 0.0009 | 0.710 |
| 97 | 13.29 | 0.0794 | 0.2211 | 0.4663 | 0.0016 | 0.715 |
| 98 | 13.53 | 0.0775 | 0.2091 | 0.4379 | 0.0008 | 0.758 |
| 99 | 13.97 | 0.0923 | 0.2307 | 0.4657 | 0.0035 | 0.680 |
| 100 | 14.24 | 0.0773 | 0.1929 | 0.3910 | 0.0038 | 0.809 |
| 101 | 14.32 | 0.0958 | 0.2216 | 0.4399 | 0.0009 | 0.715 |
| 102 | 14.55 | 0.0975 | 0.2392 | 0.4823 | 0.0017 | 0.661 |
| 103 | 14.64 | 0.1484 | 0.3248 | 0.6372 | 0.0010 | 0.489 |
| 104 | 14.67 | 0.1156 | 0.2496 | 0.4882 | 0.0005 | 0.636 |
| 105 | 14.73 | 0.1513 | 0.3352 | 0.6612 | 0.0022 | 0.472 |
| 106 | 14.93 | 0.0998 | 0.2313 | 0.4603 | 0.0020 | 0.682 |
| 107 | 15.13 | 0.0875 | 0.2086 | 0.4178 | 0.0044 | 0.747 |
| 108 | 15.18 | 0.1092 | 0.2662 | 0.5354 | 0.0051 | 0.587 |
| 109 | 15.37 | 0.1392 | 0.3245 | 0.6448 | 0.0055 | 0.482 |
| 110 | 15.46 | 0.1023 | 0.2292 | 0.4505 | 0.0023 | 0.688 |
| 111 | 15.57 | 0.1250 | 0.3007 | 0.6028 | 0.0014 | 0.527 |
| 112 | 15.74 | 0.1853 | 0.3755 | 0.7246 | 0.0003 | 0.423 |
| 113 | 16.03 | 0.1248 | 0.2584 | 0.4969 | 0.0008 | 0.614 |
| 114 | 16.13 | 0.1532 | 0.3484 | 0.6886 | 0.0007 | 0.456 |
| 115 | 16.64 | 0.1487 | 0.3082 | 0.5942 | 0.0004 | 0.516 |
| 116 | 17.34 | 0.1332 | 0.2781 | 0.5363 | 0.0010 | 0.570 |
| 117 | 17.43 | 0.1477 | 0.3104 | 0.5984 | 0.0005 | 0.512 |
| 118 | 17.75 | 0.1487 | 0.3052 | 0.5850 | 0.0010 | 0.520 |
| 119 | 17.91 | 0.1669 | 0.3211 | 0.6062 | 0.0019 | 0.493 |
| 120 | 18.13 | 0.1483 | 0.2892 | 0.5480 | 0.0021 | 0.546 |
| 121 | 18.32 | 0.1859 | 0.3674 | 0.6993 | 0.0014 | 0.432 |
| 122 | 18.63 | 0.2088 | 0.3892 | 0.7301 | 0.0037 | 0.405 |
| 123 | 18.69 | 0.1942 | 0.3608 | 0.6722 | 0.0033 | 0.437 |
| 124 | 18.98 | 0.1809 | 0.3278 | 0.6086 | 0.0068 | 0.476 |
| 125 | 19.07 | 0.1779 | 0.3157 | 0.5801 | 0.0023 | 0.500 |
| 126 | 19.30 | 0.1967 | 0.3617 | 0.6712 | 0.0018 | 0.438 |
| 127 | 19.36 | 0.2079 | 0.3500 | 0.6360 | 0.0036 | 0.450 |
| 128 | 19.40 | 0.1942 | 0.3542 | 0.6587 | 0.0023 | 0.446 |
| 129 | 19.53 | 0.1966 | 0.3489 | 0.6440 | 0.0030 | 0.452 |
| 130 | 19.78 | 0.1656 | 0.3201 | 0.6057 | 0.0015 | 0.495 |
| 131 | 19.87 | 0.1670 | 0.3090 | 0.5763 | 0.0016 | 0.512 |
| 132 | 19.89 | 0.1737 | 0.3454 | 0.6588 | 0.0013 | 0.459 |
| 133 | 20.12 | 0.2387 | 0.4114 | 0.7478 | 0.0015 | 0.385 |
| 134 | 23.31 | 0.3151 | 0.4810 | 0.8353 | 0.0017 | 0.330 |
| 135 | 23.54 | 0.3282 | 0.4919 | 0.8492 | 0.0029 | 0.322 |
| 136 | 23.64 | 0.3500 | 0.5173 | 0.8895 | 0.0048 | 0.305 |
| 137 | 23.90 | 0.3397 | 0.4975 | 0.8524 | 0.0041 | 0.317 |
| 138 | 23.93 | 0.1973 | 0.2983 | 0.5154 | 0.0075 | 0.521 |
| 139 | 24.07 | 0.2186 | 0.3294 | 0.5685 | 0.0099 | 0.469 |
| 140 | 24.22 | 0.3856 | 0.5586 | 0.9529 | 0.0062 | 0.282 |
| 141 | 24.34 | 0.5962 | 0.8363 | 1.4129 | 0.0086 | 0.188 |
| 142 | 24.87 | 0.2158 | 0.3143 | 0.5356 | 0.0039 | 0.500 |
| 143 | 25.19 | 0.2773 | 0.3905 | 0.6579 | 0.0004 | 0.407 |
| 144 | 25.34 | 0.2993 | 0.4169 | 0.6998 | 0.0004 | 0.381 |

Over the whole mesh at 300 K, with the branches numbered by frequency and the means weighted by heat capacity:

| Branch | Mean THz | Heat capacity (kJ/(m³ K)) | Mean speed (km/s) | Mean width (THz) | Particle conductivity (mW/(m K)) |
| --- | --- | --- | --- | --- | --- |
| 1 | 2.04 | 23.4 | 1.845 | 0.0236 | 616.0 |
| 2 | 2.18 | 23.4 | 1.733 | 0.0247 | 517.6 |
| 3 | 2.34 | 23.3 | 1.688 | 0.0230 | 329.0 |
| 4 | 2.44 | 23.6 | 1.673 | 0.0235 | 324.8 |
| 5 | 2.61 | 23.6 | 1.400 | 0.0265 | 314.7 |
| 6 | 2.74 | 23.5 | 1.114 | 0.0276 | 95.7 |
| 7 | 2.89 | 23.5 | 1.142 | 0.0312 | 183.7 |
| 8 | 3.05 | 23.4 | 0.934 | 0.0350 | 97.7 |
| 9 | 3.17 | 23.4 | 0.685 | 0.0341 | 27.7 |
| 10 | 3.27 | 23.4 | 0.708 | 0.0362 | 23.3 |
| 11 | 3.39 | 23.3 | 0.620 | 0.0374 | 19.0 |
| 12 | 3.50 | 23.3 | 0.603 | 0.0387 | 20.3 |
| 13 | 3.58 | 23.3 | 0.538 | 0.0392 | 12.1 |
| 14 | 3.67 | 23.2 | 0.460 | 0.0382 | 9.3 |
| 15 | 3.77 | 23.2 | 0.589 | 0.0420 | 13.6 |
| 16 | 3.85 | 23.2 | 0.474 | 0.0426 | 8.8 |
| 17 | 3.94 | 23.1 | 0.617 | 0.0452 | 13.4 |
| 18 | 4.02 | 23.1 | 0.637 | 0.0482 | 14.0 |
| 19 | 4.12 | 23.1 | 0.486 | 0.0490 | 7.9 |
| 20 | 4.24 | 23.0 | 0.554 | 0.0508 | 9.5 |
| 21 | 4.34 | 23.0 | 0.853 | 0.0547 | 22.1 |
| 22 | 4.45 | 22.9 | 0.684 | 0.0529 | 15.8 |
| 23 | 4.56 | 22.9 | 0.810 | 0.0557 | 17.7 |
| 24 | 4.68 | 22.8 | 0.663 | 0.0620 | 11.1 |
| 25 | 4.83 | 22.8 | 0.586 | 0.0581 | 9.6 |
| 26 | 4.95 | 22.7 | 0.608 | 0.0593 | 10.9 |
| 27 | 5.11 | 22.6 | 0.679 | 0.0642 | 10.3 |
| 28 | 5.23 | 22.6 | 0.791 | 0.0683 | 13.7 |
| 29 | 5.38 | 22.5 | 0.675 | 0.0732 | 10.3 |
| 30 | 5.48 | 22.4 | 0.638 | 0.0816 | 8.3 |
| 31 | 5.61 | 22.4 | 0.804 | 0.0839 | 12.9 |
| 32 | 5.71 | 22.3 | 0.830 | 0.0876 | 13.1 |
| 33 | 5.81 | 22.3 | 0.559 | 0.1011 | 5.3 |
| 34 | 5.94 | 22.2 | 0.696 | 0.1036 | 8.5 |
| 35 | 6.02 | 22.1 | 0.618 | 0.1068 | 5.8 |
| 36 | 6.10 | 22.1 | 0.666 | 0.1030 | 6.0 |
| 37 | 6.19 | 22.1 | 0.524 | 0.0957 | 4.5 |
| 38 | 6.29 | 22.0 | 0.498 | 0.1010 | 3.9 |
| 39 | 6.38 | 21.9 | 0.604 | 0.0969 | 6.0 |
| 40 | 6.46 | 21.9 | 0.590 | 0.0974 | 6.0 |
| 41 | 6.53 | 21.9 | 0.632 | 0.1015 | 7.0 |
| 42 | 6.65 | 21.8 | 0.755 | 0.0903 | 10.6 |
| 43 | 6.88 | 21.6 | 0.856 | 0.0905 | 12.3 |
| 44 | 7.02 | 21.6 | 0.629 | 0.0971 | 6.9 |
| 45 | 7.21 | 21.4 | 0.601 | 0.1059 | 6.9 |
| 46 | 7.33 | 21.3 | 0.708 | 0.1175 | 7.8 |
| 47 | 7.45 | 21.3 | 0.428 | 0.1250 | 2.6 |
| 48 | 7.54 | 21.2 | 0.464 | 0.1207 | 2.7 |
| 49 | 7.64 | 21.1 | 0.417 | 0.1219 | 2.5 |
| 50 | 7.72 | 21.1 | 0.467 | 0.1307 | 2.7 |
| 51 | 7.81 | 21.0 | 0.452 | 0.1284 | 2.5 |
| 52 | 7.89 | 21.0 | 0.421 | 0.1263 | 2.2 |
| 53 | 8.00 | 20.9 | 0.503 | 0.1304 | 3.6 |
| 54 | 8.09 | 20.8 | 0.575 | 0.1239 | 4.6 |
| 55 | 8.20 | 20.8 | 0.592 | 0.1412 | 3.2 |
| 56 | 8.28 | 20.7 | 0.523 | 0.1414 | 3.2 |
| 57 | 8.39 | 20.6 | 0.554 | 0.1545 | 2.9 |
| 58 | 8.47 | 20.6 | 0.554 | 0.1581 | 2.7 |
| 59 | 8.57 | 20.5 | 0.759 | 0.1662 | 5.0 |
| 60 | 8.70 | 20.4 | 0.613 | 0.1565 | 3.3 |
| 61 | 8.79 | 20.3 | 0.463 | 0.1468 | 2.2 |
| 62 | 8.88 | 20.3 | 0.624 | 0.1570 | 3.5 |
| 63 | 8.96 | 20.2 | 0.698 | 0.1656 | 4.0 |
| 64 | 9.05 | 20.1 | 0.648 | 0.1765 | 3.9 |
| 65 | 9.16 | 20.1 | 0.615 | 0.1633 | 3.5 |
| 66 | 9.27 | 20.0 | 0.609 | 0.1596 | 3.8 |
| 67 | 9.37 | 19.9 | 0.669 | 0.1964 | 2.9 |
| 68 | 9.46 | 19.8 | 0.736 | 0.1889 | 3.8 |
| 69 | 9.56 | 19.7 | 0.829 | 0.1774 | 6.0 |
| 70 | 9.72 | 19.6 | 0.652 | 0.1848 | 3.5 |
| 71 | 9.86 | 19.5 | 0.696 | 0.1765 | 4.1 |
| 72 | 10.01 | 19.4 | 0.651 | 0.1839 | 3.8 |
| 73 | 10.12 | 19.3 | 0.555 | 0.1945 | 2.1 |
| 74 | 10.28 | 19.2 | 0.607 | 0.1856 | 2.8 |
| 75 | 10.41 | 19.1 | 0.657 | 0.1949 | 2.7 |
| 76 | 10.54 | 19.0 | 0.674 | 0.1915 | 3.4 |
| 77 | 10.63 | 18.9 | 0.514 | 0.1918 | 1.8 |
| 78 | 10.76 | 18.8 | 0.441 | 0.1859 | 1.3 |
| 79 | 10.92 | 18.7 | 0.422 | 0.1950 | 1.1 |
| 80 | 11.08 | 18.5 | 0.518 | 0.1980 | 1.8 |
| 81 | 11.21 | 18.4 | 0.547 | 0.2042 | 2.1 |
| 82 | 11.37 | 18.3 | 0.699 | 0.2020 | 2.9 |
| 83 | 11.49 | 18.2 | 0.531 | 0.2197 | 1.6 |
| 84 | 11.62 | 18.1 | 0.678 | 0.2037 | 2.9 |
| 85 | 11.77 | 17.9 | 0.648 | 0.2046 | 2.6 |
| 86 | 11.90 | 17.8 | 0.735 | 0.2079 | 3.2 |
| 87 | 12.06 | 17.7 | 0.881 | 0.2113 | 4.3 |
| 88 | 12.21 | 17.6 | 0.616 | 0.2170 | 2.2 |
| 89 | 12.38 | 17.4 | 0.776 | 0.2167 | 3.7 |
| 90 | 12.51 | 17.3 | 0.627 | 0.2102 | 2.6 |
| 91 | 12.65 | 17.2 | 0.769 | 0.2097 | 3.2 |
| 92 | 12.80 | 17.1 | 0.788 | 0.2184 | 3.3 |
| 93 | 12.99 | 16.9 | 0.546 | 0.1858 | 1.9 |
| 94 | 13.07 | 16.8 | 0.419 | 0.1888 | 1.1 |
| 95 | 13.16 | 16.7 | 0.615 | 0.1915 | 2.5 |
| 96 | 13.28 | 16.6 | 0.626 | 0.2159 | 2.2 |
| 97 | 13.48 | 16.5 | 0.636 | 0.2244 | 3.2 |
| 98 | 13.67 | 16.3 | 0.662 | 0.2229 | 2.6 |
| 99 | 13.82 | 16.2 | 0.506 | 0.2160 | 1.3 |
| 100 | 13.95 | 16.0 | 0.554 | 0.2184 | 1.6 |
| 101 | 14.10 | 15.9 | 0.591 | 0.2232 | 1.8 |
| 102 | 14.22 | 15.8 | 0.600 | 0.2291 | 1.7 |
| 103 | 14.39 | 15.7 | 0.737 | 0.2509 | 2.5 |
| 104 | 14.58 | 15.5 | 0.618 | 0.2704 | 1.8 |
| 105 | 14.82 | 15.3 | 0.598 | 0.2854 | 1.6 |
| 106 | 14.94 | 15.2 | 0.495 | 0.2662 | 1.0 |
| 107 | 15.04 | 15.1 | 0.505 | 0.2675 | 1.0 |
| 108 | 15.13 | 15.0 | 0.476 | 0.2724 | 0.9 |
| 109 | 15.23 | 14.9 | 0.504 | 0.2770 | 1.0 |
| 110 | 15.34 | 14.8 | 0.590 | 0.2842 | 1.2 |
| 111 | 15.47 | 14.7 | 0.458 | 0.3072 | 0.6 |
| 112 | 15.62 | 14.6 | 0.602 | 0.2884 | 1.3 |
| 113 | 16.06 | 14.2 | 0.746 | 0.3076 | 1.5 |
| 114 | 16.50 | 13.8 | 0.874 | 0.3187 | 2.5 |
| 115 | 16.89 | 13.5 | 0.996 | 0.3230 | 3.7 |
| 116 | 17.18 | 13.2 | 0.912 | 0.3119 | 2.4 |
| 117 | 17.58 | 12.9 | 1.152 | 0.3219 | 4.1 |
| 118 | 17.89 | 12.6 | 1.174 | 0.3247 | 3.3 |
| 119 | 18.18 | 12.4 | 1.108 | 0.3289 | 4.0 |
| 120 | 18.36 | 12.2 | 0.947 | 0.3419 | 2.2 |
| 121 | 18.59 | 12.0 | 0.698 | 0.3443 | 1.3 |
| 122 | 18.71 | 11.9 | 0.595 | 0.3355 | 0.9 |
| 123 | 18.92 | 11.7 | 0.503 | 0.3335 | 0.8 |
| 124 | 19.01 | 11.7 | 0.527 | 0.3397 | 0.6 |
| 125 | 19.19 | 11.5 | 0.414 | 0.3356 | 0.4 |
| 126 | 19.30 | 11.4 | 0.306 | 0.3409 | 0.3 |
| 127 | 19.49 | 11.3 | 0.525 | 0.3494 | 0.5 |
| 128 | 19.62 | 11.2 | 0.411 | 0.3597 | 0.5 |
| 129 | 20.00 | 10.8 | 1.362 | 0.3789 | 3.7 |
| 130 | 20.33 | 10.6 | 1.513 | 0.3882 | 4.5 |
| 131 | 20.61 | 10.4 | 1.656 | 0.3854 | 5.3 |
| 132 | 20.89 | 10.1 | 1.957 | 0.4259 | 6.4 |
| 133 | 21.22 | 9.9 | 2.783 | 0.4341 | 18.0 |
| 134 | 21.99 | 9.3 | 2.701 | 0.4441 | 14.7 |
| 135 | 22.62 | 8.9 | 2.087 | 0.4359 | 6.0 |
| 136 | 23.17 | 8.5 | 1.782 | 0.4782 | 4.0 |
| 137 | 23.68 | 8.1 | 0.918 | 0.4499 | 1.0 |
| 138 | 23.86 | 8.0 | 0.594 | 0.4532 | 0.5 |
| 139 | 24.00 | 7.9 | 0.583 | 0.4492 | 0.5 |
| 140 | 24.14 | 7.8 | 0.748 | 0.4310 | 0.6 |
| 141 | 24.27 | 7.7 | 0.714 | 0.4626 | 0.6 |
| 142 | 24.39 | 7.7 | 0.930 | 0.4360 | 1.0 |
| 143 | 24.55 | 7.6 | 1.249 | 0.4139 | 2.5 |
| 144 | 24.74 | 7.4 | 1.624 | 0.4197 | 3.4 |

The heat capacity comes to 2.59 MJ/(m³ K), and the last column to 3.19 W/(m K). The mean mode moves at 0.73 km/s and has a width of 0.16 THz, against a mean spacing between branches of 25.81/144 = 0.18 THz. Weighted by the particle conductivity, the median speed is 2.95 km/s, the median lifetime 10 ps and the median mean free path 37 nm.

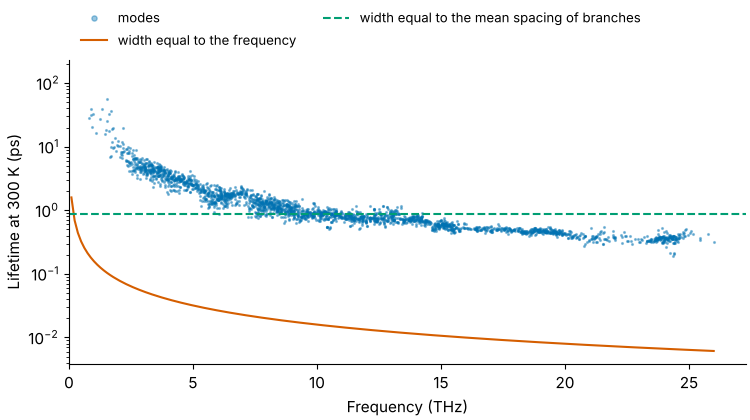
The lifetimes at 300 K of 2,500 modes of S3, picked at random from the mesh's distinct wave vectors. Modes below the dashed line overlap their neighbours, as do some above it where branches crowd. Below the solid line a mode would hardly oscillate, and none of those drawn lies there.

#### The conductivity

Conductivities are in W/(m K). x, y and z are the Cartesian axes in which the conventional cell's unit vectors are a = (−1.000, 0.000, −0.003), b = (0.000, 1.000, 0.000), c = (0.054, 0.000, −0.999).

| T (K) | xx | yy | zz | yz | xz | xy | Mean as particles | Mean between branches | Mean in total | Width ÷ frequency, capped at 100%, mean by heat capacity |
| --- | --- | --- | --- | --- | --- | --- | --- | --- | --- | --- |
| 50 | 32.739 | 54.190 | 90.130 | 0.000 | −2.677 | 0.000 | 59.008 | 0.011 | 59.020 | 0.1% |
| 100 | 8.127 | 13.693 | 21.835 | 0.000 | −0.618 | 0.000 | 14.418 | 0.134 | 14.552 | 0.3% |
| 150 | 4.464 | 7.502 | 11.693 | 0.000 | −0.343 | 0.000 | 7.568 | 0.318 | 7.886 | 0.6% |
| 200 | 3.302 | 5.345 | 8.202 | 0.000 | −0.263 | 0.000 | 5.130 | 0.486 | 5.616 | 1.0% |
| 300 | 2.525 | 3.674 | 5.520 | 0.000 | −0.214 | 0.000 | 3.186 | 0.720 | 3.906 | 1.6% |
| 400 | 2.233 | 2.969 | 4.389 | 0.000 | −0.194 | 0.000 | 2.345 | 0.852 | 3.197 | 2.2% |
| 500 | 2.063 | 2.570 | 3.746 | 0.000 | −0.180 | 0.000 | 1.864 | 0.929 | 2.793 | 2.7% |
| 600 | 1.945 | 2.310 | 3.322 | 0.000 | −0.168 | 0.000 | 1.550 | 0.975 | 2.526 | 3.3% |
| 750 | 1.817 | 2.050 | 2.898 | 0.000 | −0.153 | 0.000 | 1.239 | 1.016 | 2.255 | 4.2% |
| 900 | 1.725 | 1.877 | 2.612 | 0.000 | −0.141 | 0.000 | 1.032 | 1.039 | 2.071 | 5.0% |

At 300 K the principal values are 2.51, 3.67 and 5.54, and the terms between branches give 18% of the mean. From 300 to 600 K the mean goes as T to the power −0.63, where particles with a classical heat capacity would give −1. The value at 50 K hangs on few modes, and is the least sure.

With the heat capacity C, the mean conductivity gives the diffusivity κ/C, which sets how fast a change of temperature spreads, and the effusivity √(κC), which sets how much heat a surface takes up.

| T (K) | κ (W/(m K)) | C (MJ/(m³ K)) | Diffusivity (mm²/s) | Effusivity (W √s/(m² K)) |
| --- | --- | --- | --- | --- |
| 100 | 14.6 | 0.997 | 14.6 | 3810 |
| 300 | 3.91 | 2.59 | 1.51 | 3180 |
| 600 | 2.53 | 3.17 | 0.796 | 2830 |

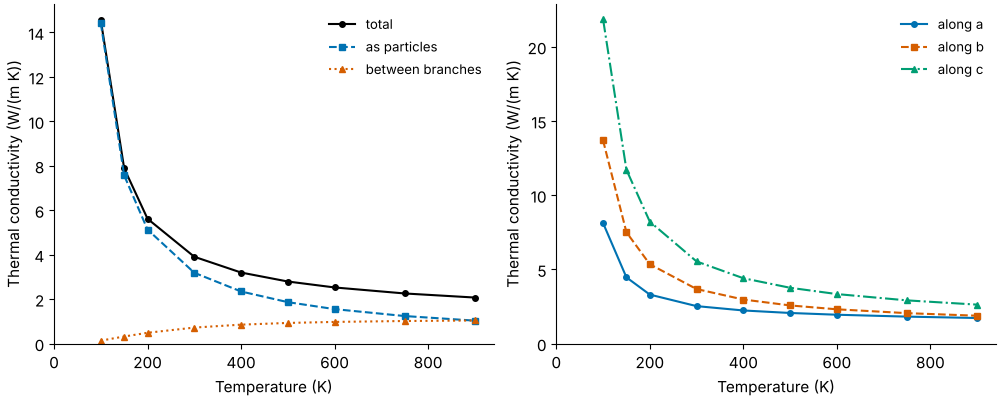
The lattice's thermal conductivity of S3, from the first run (on a mesh, with Lorentzian lines), as the mean over directions with its two parts (left), and in total along the conventional cell's axes (right).

#### Which phonons carry it

| Frequency (THz) | Particle conductivity at 300 K (mW/(m K)) |
| --- | --- |
| 0.00 to 1.30 | 518.5 |
| 1.30 to 2.60 | 1745.3 |
| 2.60 to 3.90 | 352.1 |
| 3.90 to 5.20 | 142.8 |
| 5.20 to 6.50 | 105.6 |
| 6.50 to 7.80 | 59.6 |
| 7.80 to 9.10 | 46.2 |
| 9.10 to 10.40 | 35.4 |
| 10.40 to 11.70 | 23.1 |
| 11.70 to 13.00 | 24.6 |
| 13.00 to 14.30 | 18.5 |
| 14.30 to 15.60 | 11.5 |
| 15.60 to 16.90 | 5.9 |
| 16.90 to 18.20 | 15.7 |
| 18.20 to 19.50 | 7.9 |
| 19.50 to 20.80 | 13.7 |
| 20.80 to 22.10 | 36.5 |
| 22.10 to 23.40 | 11.9 |
| 23.40 to 24.70 | 7.2 |
| 24.70 to 26.00 | 4.1 |

| Mean free path up to (nm) | Share of the particle conductivity |
| --- | --- |
| 0.48 | 1.2% |
| 0.96 | 5.3% |
| 1.9 | 11.0% |
| 3.9 | 18.4% |
| 7.7 | 24.6% |
| 15 | 32.3% |
| 31 | 46.9% |
| 62 | 66.7% |
| 124 | 88.3% |

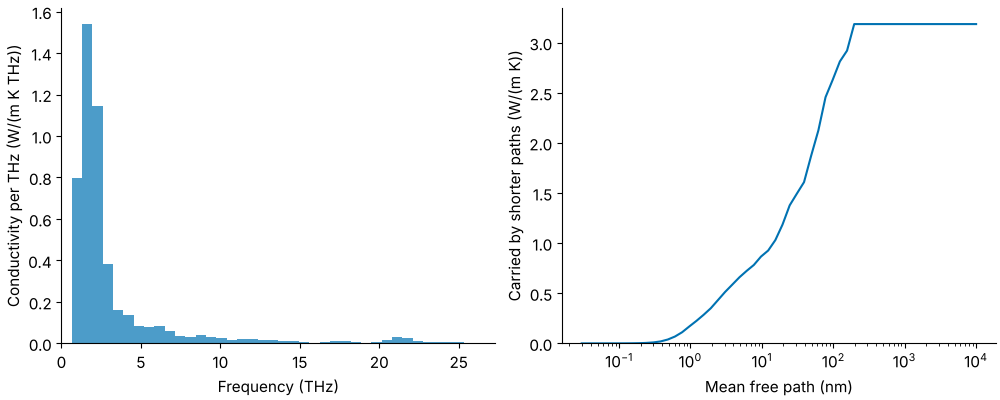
Which phonons of S3 carry the particle part of the conductivity at 300 K, by frequency (left) and accumulated over mean free path (right). Half of it comes from under 2.1 THz, and half from paths shorter than 37 nm.

Walls a distance L apart add a rate of about v/L to each mode. This is the mean conductivity with them, taking the terms between branches as unchanged, beside that of an isotopically pure crystal.

| T (K) | Large crystal | L = 10 nm | L = 30 nm | L = 100 nm | L = 1,000 nm | No isotopes |
| --- | --- | --- | --- | --- | --- | --- |
| 100 | 14.6 | 1.55 | 2.98 | 5.47 | 11.4 | 14.7 |
| 300 | 3.91 | 1.83 | 2.38 | 3.03 | 3.75 | 3.91 |
| 600 | 2.53 | 1.74 | 2.02 | 2.28 | 2.49 | 2.53 |

#### Convergence

At 300 K, as means over directions in W/(m K):

| Run | Wave vectors | Range of the constants (Å) | As particles | Between branches | Total |
| --- | --- | --- | --- | --- | --- |
| Main | 84 | 4.79 | 3.186 | 0.720 | 3.906 |
| Coarser mesh | 40 | 4.79 | 2.355 | 0.721 | 3.076 |
| Coarser mesh and shorter range | 40 | 3.91 | 2.604 | 0.705 | 3.309 |

The conductivity of S3 by mesh, at 300 K in W/(m K):

| Run | Wave vectors | Of those, on the line through Γ along the cell's longest repeat | Along that repeat | Along a | Along b | Along c | Mean | Largest share of the particle part in one mode and its images |
| --- | --- | --- | --- | --- | --- | --- | --- | --- |
| Main | 84 | 2 | 2.51 | 2.52 | 3.67 | 5.53 | 3.91 | 5% |
| Second run | 150 | 6 | 7.54 | 7.78 | 3.34 | 6.36 | 5.75 | 19% |

The runs' differences give an error bar on the mean at 300 K. Where the finer mesh gives more, what a mesh misses is taken to go as its spacing.

| Source | Arithmetic | Change (W/(m K)) |
| --- | --- | --- |
| Mesh, carried on to an endless one | (3.906 − 3.076)/(∛(84/40) − 1) | 2.958 |
| Range of the constants | 3.309 − 3.076 | 0.233 |

The root of the sum of their squares is 2.967 W/(m K).

A finite mesh misses the longest sound waves, and relaxation times treat collisions that keep the crystal momentum as if they resisted the flow. Both tend to make the value too low, and leaving out four-phonon scattering and defects makes it too high.

### The polymorph's values

At 300 K the mean is 4 ± 3 W/(m K). That bar is the mean's alone, and covers the mesh and the range of the third-order constants, but those constants weren't tested against DFT for S3. It doesn't cover the harmonic supercell's size, four-phonon scattering, the shift of frequencies with temperature or defects, which may matter more.

At 300 K S3 conducts 2.52, 3.67 and 5.53 W/(m K) along its conventional axes a, b and c. Half of its particle part comes from mean free paths under 37 nm, and grains of 30 nm would bring the mean down to 2.38 W/(m K).



## Inelastic neutron scattering of polymorph S3

The phonons here are calculated in the learned interatomic potential that was used for the structure search.

A neutron that creates a phonon loses that phonon's energy, so the scattering at each momentum transfer Q maps the spectrum. For one mode of angular frequency ω and eigenvector e, the strength is |Σ b·exp(−Q·U·Q/2)·(Q·e)/√m|²·(n + 1)·ħ/(2ω). Σ runs over the primitive cell's N atoms, b is the natural element's coherent scattering length in pymatgen's table, U the atom's mean square displacement, m its mass and n the mode's occupation. The dynamical matrix is taken at Q with the atoms' positions in its phases, so e already holds the phase factor through which the atoms interfere. S(Q, E) is the sum of the strengths in an energy bin, averaged over the directions of Q, and divided by N and by the bin's width. Modes under 0.1 THz are left out.

### Polymorph S3

The phonons are the learned potential's, from a supercell of 576 atoms. In each of 40 shells of Q, 0.25 1/Å thick, 100 vectors were drawn at random. The table gives S(Q, E) in thousandths of fm² per meV and atom, averaged over ranges of Q in 1/Å. Empty rows are skipped. Below the optical modes the scattering comes from few of the vectors, and is the least sure. Warming fills the low modes, but its thermal factor also weakens every one-phonon line, so the warm spectrum can lie under the cold one at high energies.

| Energy (meV) | 20 K, Q 0 to 2 | 20 K, Q 2 to 4 | 20 K, Q 4 to 6 | 20 K, Q 6 to 8 | 20 K, Q 8 to 10 | 300 K, Q 2 to 10 |
| --- | --- | --- | --- | --- | --- | --- |
| 0.0 to 2.6 | 0.0 | 0.3 | 2.4 | 5.7 | 2.3 | 23.7 |
| 2.6 to 5.2 | 0.1 | 3.4 | 4.3 | 10.4 | 24.6 | 59.7 |
| 5.2 to 7.7 | 0.1 | 5.1 | 7.8 | 17.8 | 28.7 | 55.3 |
| 7.7 to 10.3 | 0.5 | 8.9 | 17.6 | 32.3 | 55.2 | 80.5 |
| 10.3 to 12.9 | 0.9 | 13.6 | 32.2 | 59.9 | 86.7 | 112.8 |
| 12.9 to 15.5 | 1.0 | 14.1 | 34.7 | 65.0 | 101.8 | 108.8 |
| 15.5 to 18.1 | 1.1 | 12.4 | 31.0 | 62.5 | 93.1 | 89.0 |
| 18.1 to 20.7 | 1.0 | 10.7 | 26.4 | 55.3 | 82.0 | 70.1 |
| 20.7 to 23.2 | 0.9 | 10.9 | 28.7 | 56.3 | 78.9 | 64.3 |
| 23.2 to 25.8 | 1.3 | 15.3 | 40.3 | 73.9 | 106.0 | 80.4 |
| 25.8 to 28.4 | 1.3 | 12.7 | 35.7 | 63.7 | 88.0 | 64.6 |
| 28.4 to 31.0 | 0.9 | 10.5 | 30.0 | 50.9 | 77.0 | 51.2 |
| 31.0 to 33.6 | 1.5 | 17.5 | 44.0 | 81.9 | 123.3 | 77.8 |
| 33.6 to 36.1 | 1.2 | 14.6 | 38.5 | 68.2 | 107.2 | 64.6 |
| 36.1 to 38.7 | 1.4 | 14.5 | 38.9 | 69.8 | 98.5 | 61.0 |
| 38.7 to 41.3 | 1.1 | 11.2 | 28.0 | 50.9 | 71.9 | 43.5 |
| 41.3 to 43.9 | 1.2 | 10.4 | 26.6 | 48.6 | 70.0 | 40.8 |
| 43.9 to 46.5 | 1.1 | 9.5 | 23.5 | 45.5 | 60.4 | 35.7 |
| 46.5 to 49.1 | 1.2 | 8.9 | 23.2 | 45.2 | 63.5 | 35.5 |
| 49.1 to 51.6 | 1.0 | 7.3 | 18.1 | 34.7 | 50.5 | 27.5 |
| 51.6 to 54.2 | 1.3 | 9.0 | 20.9 | 37.3 | 57.6 | 30.7 |
| 54.2 to 56.8 | 1.3 | 7.3 | 18.5 | 32.8 | 51.3 | 26.7 |
| 56.8 to 59.4 | 1.5 | 8.1 | 19.5 | 37.4 | 54.9 | 29.0 |
| 59.4 to 62.0 | 1.2 | 5.9 | 15.8 | 28.1 | 48.6 | 23.4 |
| 62.0 to 64.5 | 1.8 | 8.5 | 22.0 | 39.5 | 63.1 | 31.5 |
| 64.5 to 67.1 | 0.4 | 2.2 | 5.9 | 10.0 | 16.2 | 8.1 |
| 67.1 to 69.7 | 0.3 | 2.4 | 6.6 | 11.0 | 17.9 | 9.0 |
| 69.7 to 72.3 | 0.3 | 2.4 | 7.1 | 11.8 | 19.6 | 9.6 |
| 72.3 to 74.9 | 0.5 | 2.6 | 8.0 | 13.5 | 20.6 | 10.4 |
| 74.9 to 77.5 | 0.7 | 4.1 | 10.9 | 18.9 | 30.0 | 14.8 |
| 77.5 to 80.0 | 0.9 | 5.7 | 15.2 | 26.4 | 42.5 | 20.5 |
| 80.0 to 82.6 | 0.6 | 3.5 | 9.3 | 17.0 | 28.0 | 13.1 |
| 82.6 to 85.2 | 0.4 | 1.8 | 4.9 | 9.4 | 15.0 | 7.0 |
| 85.2 to 87.8 | 0.4 | 1.7 | 5.4 | 9.0 | 13.9 | 6.7 |
| 87.8 to 90.4 | 0.3 | 1.4 | 3.8 | 7.2 | 10.2 | 5.1 |
| 90.4 to 92.9 | 0.2 | 0.9 | 2.7 | 4.5 | 7.2 | 3.4 |
| 92.9 to 95.5 | 0.2 | 0.7 | 2.2 | 3.8 | 4.2 | 2.5 |
| 95.5 to 98.1 | 0.5 | 1.6 | 4.3 | 7.9 | 12.1 | 5.7 |
| 98.1 to 100.7 | 1.4 | 4.8 | 12.4 | 23.1 | 33.9 | 16.3 |
| 100.7 to 103.3 | 0.5 | 2.4 | 6.2 | 10.6 | 17.8 | 8.1 |
| 103.3 to 105.9 | 0.1 | 0.3 | 0.7 | 1.1 | 2.2 | 0.9 |
| 105.9 to 108.4 | 0.0 | 0.0 | 0.0 | 0.1 | 0.1 | 0.1 |

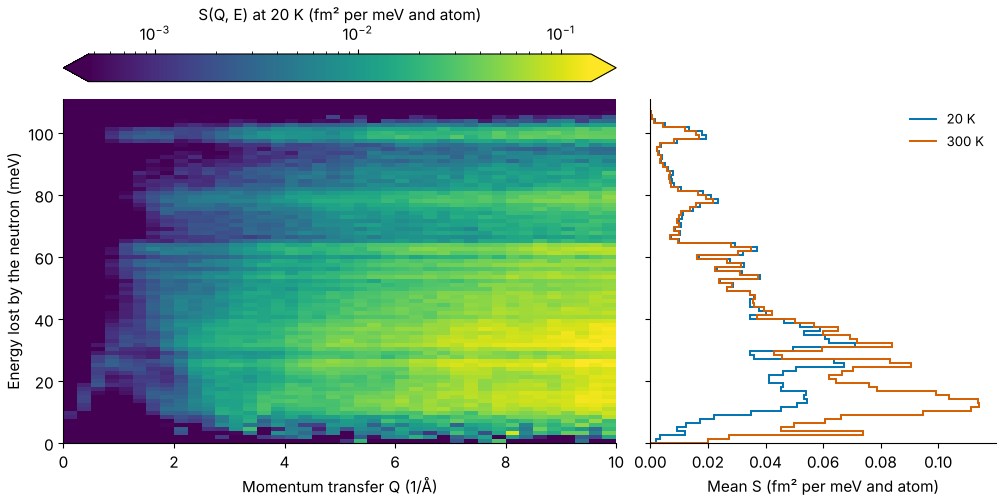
The coherent one-phonon scattering by a powder of S3 at 20 K (left, on a logarithmic scale), and its mean over Q from 2 to 10 1/Å at two temperatures (right). The speckle comes from sampling 100 vectors in each shell of Q.

These are the peaks of the mean spectrum at 20 K. A peak is a bin, 1.29 meV wide, that stands over three combined standard errors above the dip between it and any higher one. The search starts after the first bin that lies wholly above 0.1 THz, and at most the ten highest are listed.

| Energy (meV) | THz | S (fm² per meV and atom) | Standard error of S over ten batches of directions |
| --- | --- | --- | --- |
| 13.6 | 3.28 | 0.0545 | ±0.0010 |
| 25.2 | 6.09 | 0.0673 | ±0.0015 |
| 31.6 | 7.65 | 0.0712 | ±0.0010 |
| 36.8 | 8.90 | 0.0588 | ±0.0005 |
| 42.0 | 10.14 | 0.0400 | ±0.0009 |
| 53.6 | 12.95 | 0.0381 | ±0.0004 |
| 57.4 | 13.89 | 0.0324 | ±0.0006 |
| 62.6 | 15.14 | 0.0371 | ±0.0007 |
| 78.1 | 18.88 | 0.0237 | ±0.0006 |
| 98.8 | 23.88 | 0.0193 | ±0.0004 |

### Limits

The bars cover the sampling alone. Incoherent scattering, absorption, scattering by several phonons and the modes' widths are left out, as is which Q and E an instrument can reach. No separate long-range electric term is added to the phonons, so the splitting of longitudinal from transverse optical modes is missing at Γ and rough near it. Neutrons are strongly absorbed by natural Eu, and that absorption is left out. The potential has no spins, and magnetic scattering is left out. The scattering length of Eu is complex and depends on energy, and one real number is used for it.

## Powder patterns and thermal motion of polymorph S3

DFT here is VASP in r²SCAN+rVV10.

The phonons here are calculated in the learned interatomic potential that was used for the structure search.

A powder pattern is how a laboratory would recognise the phase. The lines' places follow from the cell by Bragg's law, λ = 2d sin θ, and their strengths from the structure factor F = Σ f·exp(−2π² g·U·g)·exp(2πi g·r), summed over the atoms. Here g is the reciprocal vector of length 1/d, r an atom's place, U its tensor of mean square displacements, and f its scattering strength. For X-rays f starts at the atomic number and falls with sin θ/λ, and for neutrons it's a fixed length, which doesn't grow with the atomic number. Both come from standard tables for neutral, natural atoms. The wavelength is set to λ = 1.5406 Å (copper Kα₁) throughout.

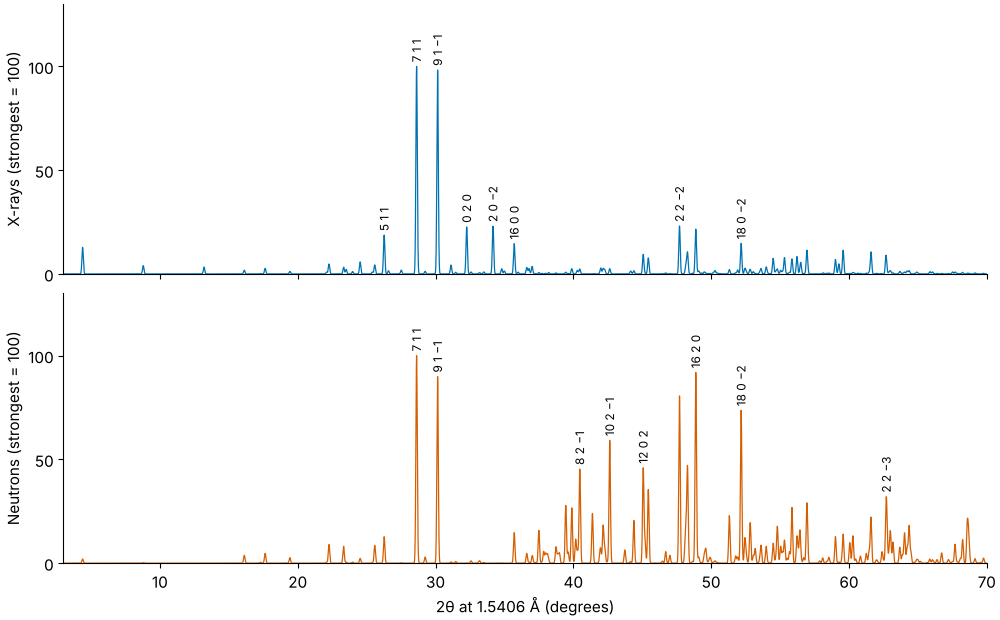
The calculated powder pattern of S3, for X-rays (top) and neutrons (bottom). Lines are given a full width of 0.12°, and some strong peaks are labelled, in the conventional cell of S3, by the reflection that adds the most at their top.

### Polymorph S3

DFT's static cell, in Cc, has a = 40.167, b = 5.524 and c = 5.242 Å, with α = 90.0°, β = 93.3° and γ = 90.0°. The thermal strain comes from the learned potential's phonons in twelve strained cells. To first order it is the elastic compliance times Σ E·γ/V, where E is a mode's energy with its zero-point part, γ its Grüneisen tensor and V the volume. At 300 K that gives 0.25%, 0.38% and 0.30% along a, b and c. The cell then has a = 40.266, b = 5.545 and c = 5.258 Å, with α = 90.0°, β = 93.3° and γ = 90.0°, which is 0.9% larger in volume. The fractional coordinates are left as DFT's.

#### Thermal motion

An atom of mass m has U = Σ E·e·e*/(m·ω²), averaged over the mesh's wave vectors and summed over the branches, where E is a mode's energy with its zero-point part and e the atom's part of its eigenvector. These come from the learned potential's harmonic phonons, on a mesh of 12×10×2. A finite mesh misses a little of the longest waves' motion. At 300 K the distinct sites have the following, in Å², with B = 8π²U for the mean.

| Element and Wyckoff letter | x | y | z | Least U | Middle | Greatest | Mean U | B |
| --- | --- | --- | --- | --- | --- | --- | --- | --- |
| O a | 0.1589 | 0.3811 | 0.8785 | 0.0035 | 0.0049 | 0.0075 | 0.0053 | 0.42 |
| O a | 0.4671 | 0.4190 | 0.5089 | 0.0041 | 0.0056 | 0.0099 | 0.0065 | 0.52 |
| O a | 0.0996 | 0.0593 | 0.7733 | 0.0038 | 0.0045 | 0.0068 | 0.0050 | 0.40 |
| O a | 0.0277 | 0.5562 | 0.6629 | 0.0040 | 0.0052 | 0.0074 | 0.0055 | 0.44 |
| O a | 0.0972 | 0.5866 | 0.6433 | 0.0044 | 0.0063 | 0.0088 | 0.0065 | 0.51 |
| O a | 0.0297 | 0.0825 | 0.7769 | 0.0044 | 0.0061 | 0.0098 | 0.0068 | 0.53 |
| O a | 0.1534 | 0.8717 | 0.8990 | 0.0035 | 0.0049 | 0.0081 | 0.0055 | 0.43 |
| O a | 0.4683 | 0.9412 | 0.6220 | 0.0039 | 0.0054 | 0.0073 | 0.0055 | 0.44 |
| O a | 0.3999 | 0.4179 | 0.1258 | 0.0041 | 0.0056 | 0.0098 | 0.0065 | 0.51 |
| O a | 0.2094 | 0.3803 | 0.2490 | 0.0035 | 0.0049 | 0.0075 | 0.0053 | 0.42 |
| O a | 0.3388 | 0.0577 | 0.9714 | 0.0039 | 0.0052 | 0.0072 | 0.0054 | 0.43 |
| O a | 0.2690 | 0.0612 | 0.3555 | 0.0037 | 0.0045 | 0.0066 | 0.0049 | 0.39 |
| O a | 0.3376 | 0.5814 | 0.8562 | 0.0041 | 0.0055 | 0.0096 | 0.0064 | 0.51 |
| O a | 0.2709 | 0.5873 | 0.4855 | 0.0041 | 0.0057 | 0.0087 | 0.0061 | 0.49 |
| O a | 0.3984 | 0.9419 | 0.0111 | 0.0039 | 0.0052 | 0.0072 | 0.0055 | 0.43 |
| O a | 0.2151 | 0.8715 | 0.2295 | 0.0035 | 0.0047 | 0.0081 | 0.0055 | 0.43 |
| Cr a | 0.1842 | 0.3556 | 0.5640 | 0.0030 | 0.0033 | 0.0034 | 0.0032 | 0.25 |
| Nb a | 0.1286 | 0.1884 | 0.0662 | 0.0029 | 0.0033 | 0.0039 | 0.0034 | 0.27 |
| Nb a | 0.4980 | 0.2025 | 0.3914 | 0.0030 | 0.0033 | 0.0037 | 0.0033 | 0.26 |
| Nb a | 0.3688 | 0.2012 | 0.2407 | 0.0029 | 0.0033 | 0.0035 | 0.0032 | 0.26 |
| Nb a | 0.2399 | 0.1863 | 0.0639 | 0.0029 | 0.0032 | 0.0036 | 0.0033 | 0.26 |
| Eu a | 0.4333 | 0.2584 | 0.8167 | 0.0036 | 0.0038 | 0.0039 | 0.0038 | 0.30 |
| Eu a | 0.0631 | 0.7498 | 0.9667 | 0.0034 | 0.0043 | 0.0055 | 0.0044 | 0.35 |
| Eu a | 0.3045 | 0.2591 | 0.6645 | 0.0036 | 0.0037 | 0.0039 | 0.0038 | 0.30 |

| T (K) | Mean U of O | Mean U of Cr | Mean U of Nb | Mean U of Eu |
| --- | --- | --- | --- | --- |
| 0 | 0.0029 | 0.0013 | 0.0010 | 0.0009 |
| 100 | 0.0033 | 0.0016 | 0.0014 | 0.0015 |
| 200 | 0.0044 | 0.0023 | 0.0023 | 0.0027 |
| 300 | 0.0058 | 0.0032 | 0.0033 | 0.0040 |
| 400 | 0.0073 | 0.0041 | 0.0043 | 0.0052 |
| 600 | 0.0104 | 0.0060 | 0.0064 | 0.0078 |
| 900 | 0.0152 | 0.0089 | 0.0095 | 0.0117 |

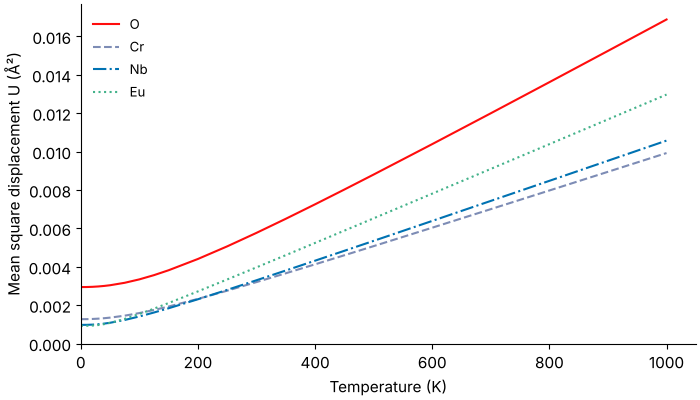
The harmonic mean square displacement along one direction in S3, averaged over directions and over each element's atoms. What remains at 0 K is zero-point motion.

#### The strongest X-ray line, worked through

For 7 1 1, d = 3.1159 Å, so 2θ = 28.63° and sin θ/λ = 0.1605 per Å. Each element's sum is over its atoms in the calculated cell of 48, and holds their phases and thermal factors.

| Element | f (electrons) | Sum, real part | Imaginary part |
| --- | --- | --- | --- |
| O | 6.30 | 0.645 | 0.529 |
| Cr | 19.65 | 1.244 | 0.950 |
| Nb | 34.32 | 5.238 | 3.910 |
| Eu | 54.51 | 4.582 | 3.396 |

Adding f times each sum gives |F| = 571.2 electrons. The line's strength is |F|² times the number of equivalent reflections, 4, times the Lorentz and polarisation factor (1 + cos²2θ)/(sin²θ·cos θ) = 29.9. Neutrons have the same form without the factor 1 + cos²2θ.

#### Lines

From 2θ = 3.1° to 70°, 160 distinct reflections reach 1% of the strongest for X-rays or for neutrons. These are the 150 strongest. Reflections that overlap are listed apart.

| h k l | d (Å) | 2θ (°) | Equivalents | X-ray F (electrons) | X-ray strength (strongest = 100) | Neutron F (fm) | Neutron strength (strongest = 100) |
| --- | --- | --- | --- | --- | --- | --- | --- |
| 2 0 0 | 20.0991 | 4.39 | 2 | 42.9 | 12.8 | 3.1 | 2.0 |
| 4 0 0 | 10.0496 | 8.79 | 2 | 48.2 | 4.0 | 2.2 | 0.3 |
| 6 0 0 | 6.6997 | 13.20 | 2 | 66.2 | 3.3 | 1.3 | 0.0 |
| 1 1 0 | 5.4931 | 16.12 | 4 | 42.1 | 1.8 | 10.9 | 3.8 |
| 8 0 0 | 5.0248 | 17.64 | 2 | 79.9 | 2.7 | 18.9 | 4.7 |
| 5 1 0 | 4.5647 | 19.43 | 4 | 42.4 | 1.2 | 11.0 | 2.7 |
| 7 1 0 | 3.9890 | 22.27 | 4 | 96.0 | 4.8 | 23.0 | 9.0 |
| 1 1 −1 | 3.8100 | 23.33 | 4 | 83.1 | 3.3 | 22.9 | 8.1 |
| 1 1 1 | 3.7799 | 23.52 | 4 | 68.5 | 2.2 | 5.4 | 0.4 |
| 3 1 1 | 3.6263 | 24.53 | 4 | 116.7 | 5.8 | 12.8 | 2.3 |
| 9 1 0 | 3.4784 | 25.59 | 4 | 106.0 | 4.4 | 25.7 | 8.6 |
| 5 1 1 | 3.3894 | 26.27 | 4 | 225.8 | 18.7 | 32.2 | 12.7 |
| 12 0 0 | 3.3499 | 26.59 | 2 | 92.5 | 1.5 | 3.6 | 0.1 |
| 7 1 −1 | 3.2395 | 27.51 | 4 | 74.1 | 1.8 | 4.0 | 0.2 |
| 7 1 1 | 3.1159 | 28.63 | 4 | 571.2 | 100.0 | 97.8 | 100.0 |
| 11 1 0 | 3.0513 | 29.24 | 4 | 65.8 | 1.3 | 17.3 | 3.0 |
| 9 1 −1 | 2.9618 | 30.15 | 4 | 598.5 | 98.3 | 97.4 | 89.9 |
| 14 0 0 | 2.8713 | 31.12 | 2 | 182.8 | 4.3 | 11.7 | 0.6 |
| 0 2 0 | 2.7726 | 32.26 | 2 | 437.1 | 22.7 | 1.5 | 0.0 |
| 2 0 −2 | 2.6219 | 34.17 | 2 | 467.4 | 22.9 | 2.4 | 0.0 |
| 4 0 −2 | 2.5760 | 34.80 | 2 | 158.1 | 2.5 | 4.1 | 0.1 |
| 6 2 0 | 2.5619 | 35.00 | 4 | 84.1 | 1.4 | 1.5 | 0.0 |
| 16 0 0 | 2.5124 | 35.71 | 2 | 392.0 | 14.6 | 65.2 | 14.7 |
| 13 1 −1 | 2.4526 | 36.61 | 4 | 75.1 | 1.0 | 19.5 | 2.5 |
| 0 2 1 | 2.4515 | 36.63 | 4 | 108.7 | 2.1 | 18.5 | 2.2 |
| 2 2 −1 | 2.4415 | 36.78 | 4 | 120.9 | 2.6 | 8.4 | 0.5 |
| 8 2 0 | 2.4275 | 37.00 | 4 | 132.4 | 3.1 | 15.5 | 1.5 |
| 2 2 1 | 2.4256 | 37.03 | 4 | 61.6 | 0.7 | 18.8 | 2.3 |
| 6 0 2 | 2.3967 | 37.50 | 2 | 61.3 | 0.3 | 68.3 | 14.8 |
| 1 1 −2 | 2.3753 | 37.85 | 4 | 7.9 | 0.0 | 29.9 | 5.6 |
| 4 2 1 | 2.3669 | 37.98 | 4 | 42.3 | 0.3 | 26.9 | 4.5 |
| 1 1 2 | 2.3607 | 38.09 | 4 | 3.5 | 0.0 | 21.2 | 2.8 |
| 3 1 −2 | 2.3571 | 38.15 | 4 | 12.2 | 0.0 | 19.3 | 2.3 |
| 6 2 −1 | 2.3227 | 38.74 | 4 | 56.4 | 0.5 | 36.1 | 7.8 |
| 3 1 2 | 2.3150 | 38.87 | 4 | 8.2 | 0.0 | 26.2 | 4.1 |
| 5 1 −2 | 2.3083 | 38.99 | 4 | 14.4 | 0.0 | 28.4 | 4.7 |
| 6 2 1 | 2.2823 | 39.45 | 4 | 40.8 | 0.3 | 67.7 | 26.5 |
| 8 0 2 | 2.2726 | 39.63 | 2 | 51.6 | 0.2 | 43.2 | 5.3 |
| 10 0 −2 | 2.2584 | 39.89 | 2 | 185.2 | 2.6 | 97.0 | 26.6 |
| 5 1 2 | 2.2434 | 40.16 | 4 | 7.4 | 0.0 | 44.9 | 11.2 |
| 15 1 −1 | 2.2372 | 40.28 | 4 | 102.2 | 1.5 | 27.2 | 4.1 |
| 18 0 0 | 2.2332 | 40.35 | 2 | 49.1 | 0.2 | 23.5 | 1.5 |
| 8 2 −1 | 2.2272 | 40.47 | 4 | 128.0 | 2.4 | 90.5 | 45.2 |
| 8 2 1 | 2.1801 | 41.38 | 4 | 21.2 | 0.1 | 67.2 | 23.9 |
| 7 1 2 | 2.1529 | 41.93 | 4 | 38.5 | 0.2 | 27.5 | 3.9 |
| 15 1 1 | 2.1500 | 41.99 | 4 | 143.7 | 2.7 | 30.4 | 4.8 |
| 9 1 −2 | 2.1421 | 42.15 | 4 | 98.8 | 1.3 | 43.1 | 9.5 |
| 10 0 2 | 2.1413 | 42.17 | 2 | 141.8 | 1.3 | 58.0 | 8.6 |
| 12 2 0 | 2.1359 | 42.28 | 4 | 123.2 | 2.0 | 37.5 | 7.2 |
| 10 2 −1 | 2.1187 | 42.64 | 4 | 141.1 | 2.6 | 108.5 | 59.2 |
| 10 2 1 | 2.0682 | 43.73 | 4 | 10.4 | 0.0 | 36.4 | 6.4 |
| 11 1 −2 | 2.0392 | 44.39 | 4 | 115.5 | 1.6 | 66.3 | 20.6 |
| 12 0 2 | 2.0099 | 45.07 | 2 | 407.4 | 9.4 | 140.0 | 44.7 |
| 12 2 −1 | 2.0044 | 45.20 | 4 | 57.5 | 0.4 | 48.0 | 10.5 |
| 14 2 0 | 1.9945 | 45.44 | 4 | 262.9 | 7.7 | 88.8 | 35.4 |
| 11 1 2 | 1.9436 | 46.70 | 4 | 70.0 | 0.5 | 36.0 | 5.6 |
| 13 1 −2 | 1.9317 | 47.00 | 4 | 43.6 | 0.2 | 29.8 | 3.8 |
| 2 2 −2 | 1.9050 | 47.70 | 4 | 481.8 | 23.1 | 139.5 | 80.5 |
| 14 2 −1 | 1.8899 | 48.11 | 4 | 73.1 | 0.5 | 39.9 | 6.5 |
| 4 2 −2 | 1.8872 | 48.18 | 4 | 205.1 | 4.1 | 57.2 | 13.3 |
| 14 0 2 | 1.8834 | 48.28 | 2 | 451.2 | 9.9 | 147.3 | 44.0 |
| 16 2 0 | 1.8617 | 48.88 | 4 | 477.5 | 21.5 | 152.0 | 91.8 |
| 4 2 2 | 1.8582 | 48.98 | 4 | 81.6 | 0.6 | 18.8 | 1.4 |
| 6 2 −2 | 1.8539 | 49.10 | 4 | 120.9 | 1.4 | 26.9 | 2.8 |
| 14 2 1 | 1.8399 | 49.50 | 4 | 102.1 | 1.0 | 32.5 | 4.1 |
| 13 1 2 | 1.8361 | 49.61 | 4 | 62.6 | 0.4 | 41.8 | 6.8 |
| 22 0 0 | 1.8272 | 49.87 | 2 | 72.0 | 0.2 | 29.0 | 1.6 |
| 15 1 −2 | 1.8244 | 49.95 | 4 | 29.5 | 0.1 | 24.0 | 2.2 |
| 6 2 2 | 1.8132 | 50.28 | 4 | 136.2 | 1.6 | 17.2 | 1.1 |
| 16 2 −1 | 1.7789 | 51.32 | 4 | 158.1 | 2.1 | 79.1 | 22.9 |
| 16 0 2 | 1.7643 | 51.77 | 2 | 120.5 | 0.6 | 43.9 | 3.5 |
| 7 3 0 | 1.7595 | 51.93 | 4 | 151.1 | 1.9 | 28.4 | 2.9 |
| 18 0 −2 | 1.7517 | 52.17 | 2 | 589.8 | 14.1 | 200.1 | 71.4 |
| 10 2 −2 | 1.7510 | 52.20 | 4 | 89.5 | 0.7 | 26.6 | 2.5 |
| 1 3 −1 | 1.7432 | 52.45 | 4 | 178.8 | 2.6 | 57.4 | 11.6 |
| 1 3 1 | 1.7403 | 52.54 | 4 | 70.5 | 0.4 | 20.2 | 1.4 |
| 21 1 −1 | 1.7403 | 52.54 | 4 | 88.3 | 0.6 | 23.7 | 2.0 |
| 3 3 −1 | 1.7331 | 52.78 | 4 | 95.1 | 0.7 | 24.0 | 2.0 |
| 15 1 2 | 1.7316 | 52.83 | 4 | 39.2 | 0.1 | 34.0 | 4.0 |
| 16 2 1 | 1.7313 | 52.84 | 4 | 146.4 | 1.7 | 64.4 | 14.5 |
| 3 3 1 | 1.7246 | 53.06 | 4 | 118.1 | 1.1 | 32.4 | 3.6 |
| 17 1 −2 | 1.7205 | 53.20 | 4 | 54.3 | 0.2 | 44.9 | 7.0 |
| 5 3 −1 | 1.7107 | 53.52 | 4 | 98.6 | 0.7 | 22.0 | 1.7 |
| 9 3 0 | 1.7079 | 53.62 | 4 | 181.4 | 2.5 | 49.5 | 8.3 |
| 5 3 1 | 1.6971 | 53.99 | 4 | 206.6 | 3.2 | 48.5 | 7.9 |
| 21 1 1 | 1.6824 | 54.50 | 4 | 319.8 | 7.5 | 53.7 | 9.6 |
| 7 3 −1 | 1.6773 | 54.68 | 4 | 120.5 | 1.1 | 23.2 | 1.8 |
| 24 0 0 | 1.6749 | 54.76 | 2 | 122.2 | 0.5 | 35.1 | 2.0 |
| 18 2 −1 | 1.6737 | 54.81 | 4 | 164.3 | 2.0 | 70.1 | 16.2 |
| 3 1 −3 | 1.6670 | 55.04 | 4 | 151.8 | 1.7 | 49.2 | 7.9 |
| 1 1 3 | 1.6632 | 55.18 | 4 | 122.3 | 1.1 | 39.6 | 5.1 |
| 7 3 1 | 1.6594 | 55.32 | 4 | 332.3 | 7.8 | 58.3 | 11.0 |
| 18 0 2 | 1.6540 | 55.51 | 2 | 75.5 | 0.2 | 38.0 | 2.3 |
| 11 3 0 | 1.6494 | 55.68 | 4 | 107.0 | 0.8 | 41.5 | 5.5 |
| 3 1 3 | 1.6445 | 55.86 | 4 | 322.7 | 7.2 | 91.5 | 26.8 |
| 9 3 −1 | 1.6348 | 56.22 | 4 | 349.9 | 8.4 | 62.0 | 12.1 |
| 17 1 2 | 1.6323 | 56.32 | 4 | 42.8 | 0.1 | 38.3 | 4.6 |
| 18 2 1 | 1.6291 | 56.44 | 4 | 131.7 | 1.2 | 69.7 | 15.3 |
| 12 2 2 | 1.6273 | 56.50 | 4 | 271.6 | 5.0 | 16.0 | 0.8 |
| 19 1 −2 | 1.6218 | 56.71 | 4 | 41.3 | 0.1 | 28.4 | 2.5 |
| 5 1 3 | 1.6159 | 56.94 | 4 | 373.9 | 9.3 | 89.2 | 24.6 |
| 23 1 −1 | 1.6147 | 56.98 | 4 | 211.8 | 3.0 | 45.0 | 6.3 |
| 13 3 0 | 1.5865 | 58.09 | 4 | 55.2 | 0.2 | 28.8 | 2.5 |
| 20 2 −1 | 1.5754 | 58.54 | 4 | 84.7 | 0.4 | 30.6 | 2.8 |
| 23 1 1 | 1.5639 | 59.02 | 4 | 336.4 | 7.0 | 66.0 | 12.8 |
| 14 2 2 | 1.5579 | 59.27 | 4 | 282.4 | 4.9 | 13.7 | 0.5 |
| 11 1 −3 | 1.5506 | 59.58 | 4 | 428.4 | 11.0 | 68.3 | 13.5 |
| 19 1 2 | 1.5393 | 60.06 | 4 | 67.7 | 0.3 | 58.9 | 9.9 |
| 20 2 1 | 1.5340 | 60.28 | 4 | 104.5 | 0.6 | 66.8 | 12.6 |
| 21 1 −2 | 1.5294 | 60.48 | 4 | 16.7 | 0.0 | 26.9 | 2.0 |
| 15 3 0 | 1.5216 | 60.83 | 4 | 66.2 | 0.3 | 34.8 | 3.4 |
| 1 3 −2 | 1.5120 | 61.26 | 4 | 83.2 | 0.4 | 41.2 | 4.7 |
| 1 3 2 | 1.5082 | 61.43 | 4 | 74.7 | 0.3 | 23.7 | 1.5 |
| 3 3 −2 | 1.5073 | 61.47 | 4 | 68.9 | 0.3 | 38.4 | 4.1 |
| 25 1 −1 | 1.5044 | 61.60 | 4 | 418.8 | 9.8 | 89.0 | 21.8 |
| 3 3 2 | 1.4961 | 61.98 | 4 | 66.5 | 0.2 | 22.3 | 1.4 |
| 11 1 3 | 1.4869 | 62.40 | 4 | 2.3 | 0.0 | 44.8 | 5.4 |
| 2 2 −3 | 1.4809 | 62.68 | 4 | 142.2 | 1.1 | 85.1 | 19.4 |
| 18 2 −2 | 1.4809 | 62.68 | 4 | 373.4 | 7.5 | 31.7 | 2.7 |
| 0 2 3 | 1.4796 | 62.75 | 4 | 128.8 | 0.9 | 78.5 | 16.5 |
| 5 3 2 | 1.4762 | 62.91 | 4 | 122.1 | 0.8 | 41.5 | 4.6 |
| 4 2 −3 | 1.4743 | 63.00 | 4 | 114.3 | 0.7 | 68.3 | 12.4 |
| 7 3 −2 | 1.4736 | 63.03 | 4 | 95.8 | 0.5 | 28.7 | 2.2 |
| 2 2 3 | 1.4703 | 63.19 | 4 | 103.4 | 0.6 | 61.8 | 10.1 |
| 22 0 2 | 1.4603 | 63.67 | 2 | 162.8 | 0.7 | 62.3 | 5.1 |
| 25 1 1 | 1.4596 | 63.71 | 4 | 100.8 | 0.5 | 26.7 | 1.9 |
| 17 3 0 | 1.4563 | 63.87 | 4 | 81.8 | 0.3 | 38.3 | 3.8 |
| 4 2 3 | 1.4536 | 64.00 | 4 | 73.1 | 0.3 | 42.5 | 4.7 |
| 21 1 2 | 1.4528 | 64.04 | 4 | 73.0 | 0.3 | 63.8 | 10.6 |
| 7 3 2 | 1.4495 | 64.20 | 4 | 139.4 | 1.0 | 39.5 | 4.0 |
| 15 3 1 | 1.4487 | 64.25 | 4 | 95.7 | 0.5 | 40.5 | 4.2 |
| 22 2 1 | 1.4463 | 64.36 | 4 | 85.6 | 0.4 | 72.6 | 13.6 |
| 9 3 −2 | 1.4462 | 64.37 | 4 | 154.3 | 1.2 | 39.6 | 4.0 |
| 23 1 −2 | 1.4437 | 64.49 | 4 | 47.3 | 0.1 | 45.1 | 5.2 |
| 24 2 0 | 1.4336 | 65.00 | 4 | 84.2 | 0.4 | 24.1 | 1.5 |
| 9 3 2 | 1.4171 | 65.85 | 4 | 109.6 | 0.6 | 26.5 | 1.7 |
| 11 3 −2 | 1.4133 | 66.06 | 4 | 137.9 | 0.9 | 25.5 | 1.6 |
| 27 1 −1 | 1.4071 | 66.38 | 4 | 77.6 | 0.3 | 26.4 | 1.7 |
| 24 2 −1 | 1.4008 | 66.72 | 4 | 12.8 | 0.0 | 43.7 | 4.7 |
| 19 3 0 | 1.3920 | 67.20 | 4 | 69.0 | 0.2 | 25.1 | 1.5 |
| 2 4 0 | 1.3830 | 67.69 | 4 | 137.4 | 0.9 | 61.5 | 9.1 |
| 24 0 2 | 1.3761 | 68.08 | 2 | 77.0 | 0.1 | 43.3 | 2.2 |
| 4 4 0 | 1.3733 | 68.24 | 4 | 117.1 | 0.6 | 46.6 | 5.2 |
| 23 1 2 | 1.3730 | 68.25 | 4 | 60.6 | 0.2 | 51.3 | 6.3 |
| 27 1 1 | 1.3674 | 68.57 | 4 | 55.4 | 0.1 | 25.9 | 1.6 |
| 26 0 −2 | 1.3673 | 68.58 | 2 | 6.8 | 0.0 | 112.7 | 15.0 |
| 24 2 1 | 1.3658 | 68.66 | 4 | 61.5 | 0.2 | 71.9 | 12.2 |
| 25 1 −2 | 1.3647 | 68.73 | 4 | 60.6 | 0.2 | 41.7 | 4.1 |
| 6 4 0 | 1.3575 | 69.14 | 4 | 106.1 | 0.5 | 30.6 | 2.2 |
| 19 1 −3 | 1.3469 | 69.77 | 4 | 63.4 | 0.2 | 30.9 | 2.2 |

### Limits

Texture, absorption, anomalous scattering and diffuse scattering are left out. The neutron pattern is the nuclei's alone, with no magnetic lines. Neutrons are strongly absorbed by natural Eu, and that absorption is left out. No separate long-range electric term is added to the phonons, so the splitting of longitudinal from transverse optical modes is missing at Γ and rough near it.

DFT did not finish relaxing S3, so its peaks' angles, and their shifts in the learned potential's cell, are for a cell that isn't at DFT's minimum.

## Local structure and the atoms' vibrations of polymorph S3

The phonons here are calculated in the learned interatomic potential that was used for the structure search.

Total scattering and X-ray absorption fine structure see distances between atoms, blurred by vibration. Neighbours tend to move together, so the blur is less than their separate motions would give. For two atoms joined by the unit vector d, the mean square relative displacement is σ² = d·U₁·d + d·U₂·d − 2⟨(d·u₁)(d·u₂)⟩, where U is an atom's own mean square displacement and the last term is summed over all the phonons with their phases.

### Polymorph S3

The phonons are the learned potential's, from a supercell of 576 atoms and a mesh of 12×10×2 wave vectors. Distances are those of its static structure, with no thermal expansion.

#### Near contacts

Each row is a set of contacts that symmetry makes equal, in the first shell of its two elements. Two elements are listed if their shortest distance is within 1.25 times the larger of their nearest-neighbour distances. A shell ends at the widest gap in their distances that begins within 1.35 times the shortest. σ² is in Å². The last column is the share of the two atoms' separate motion at 300 K that their moving together removes.

| Pair | Length (Å) | In the primitive cell | σ² at 20 K | σ² at 100 K | σ² at 200 K | σ² at 300 K | σ² at 450 K | σ² at 600 K | Correlation |
| --- | --- | --- | --- | --- | --- | --- | --- | --- | --- |
| Cr–O | 1.961 | 2 | 0.0027 | 0.0027 | 0.0029 | 0.0034 | 0.0043 | 0.0054 | 49% |
| Cr–O | 1.964 | 2 | 0.0027 | 0.0027 | 0.0030 | 0.0034 | 0.0044 | 0.0054 | 48% |
| Cr–O | 2.002 | 2 | 0.0029 | 0.0029 | 0.0033 | 0.0039 | 0.0050 | 0.0063 | 49% |
| Cr–O | 2.003 | 2 | 0.0029 | 0.0029 | 0.0033 | 0.0039 | 0.0050 | 0.0063 | 49% |
| Cr–O | 2.005 | 2 | 0.0030 | 0.0031 | 0.0034 | 0.0040 | 0.0052 | 0.0066 | 47% |
| Cr–O | 2.006 | 2 | 0.0030 | 0.0031 | 0.0034 | 0.0040 | 0.0052 | 0.0066 | 47% |
| Nb–O | 1.836 | 2 | 0.0018 | 0.0018 | 0.0019 | 0.0020 | 0.0024 | 0.0029 | 75% |
| Nb–O | 1.837 | 2 | 0.0018 | 0.0018 | 0.0018 | 0.0020 | 0.0023 | 0.0028 | 74% |
| Nb–O | 1.851 | 2 | 0.0018 | 0.0018 | 0.0019 | 0.0020 | 0.0024 | 0.0029 | 73% |
| Nb–O | 1.851 | 2 | 0.0018 | 0.0018 | 0.0019 | 0.0020 | 0.0024 | 0.0029 | 73% |
| Nb–O | 1.854 | 2 | 0.0018 | 0.0019 | 0.0019 | 0.0021 | 0.0025 | 0.0030 | 74% |
| Nb–O | 1.854 | 2 | 0.0018 | 0.0018 | 0.0019 | 0.0021 | 0.0024 | 0.0029 | 73% |
| Nb–O | 1.907 | 2 | 0.0020 | 0.0020 | 0.0021 | 0.0023 | 0.0028 | 0.0034 | 65% |
| Nb–O | 1.909 | 2 | 0.0020 | 0.0020 | 0.0021 | 0.0023 | 0.0028 | 0.0034 | 64% |
| Nb–O | 1.968 | 2 | 0.0022 | 0.0023 | 0.0025 | 0.0029 | 0.0036 | 0.0045 | 61% |
| Nb–O | 1.970 | 2 | 0.0022 | 0.0023 | 0.0025 | 0.0029 | 0.0036 | 0.0044 | 60% |
| Nb–O | 1.970 | 2 | 0.0022 | 0.0023 | 0.0025 | 0.0029 | 0.0036 | 0.0044 | 60% |
| Nb–O | 1.971 | 2 | 0.0024 | 0.0024 | 0.0027 | 0.0031 | 0.0040 | 0.0050 | 60% |
| Nb–O | 1.977 | 2 | 0.0024 | 0.0024 | 0.0027 | 0.0031 | 0.0040 | 0.0050 | 59% |
| Nb–O | 1.981 | 2 | 0.0023 | 0.0023 | 0.0026 | 0.0030 | 0.0038 | 0.0047 | 60% |
| Nb–O | 2.000 | 2 | 0.0024 | 0.0025 | 0.0029 | 0.0034 | 0.0044 | 0.0055 | 53% |
| Nb–O | 2.013 | 2 | 0.0025 | 0.0026 | 0.0030 | 0.0036 | 0.0047 | 0.0059 | 52% |
| Nb–O | 2.140 | 2 | 0.0030 | 0.0031 | 0.0037 | 0.0046 | 0.0061 | 0.0078 | 38% |
| Nb–O | 2.152 | 2 | 0.0031 | 0.0033 | 0.0039 | 0.0049 | 0.0065 | 0.0084 | 35% |
| Nb–O | 2.174 | 2 | 0.0031 | 0.0033 | 0.0040 | 0.0051 | 0.0069 | 0.0088 | 35% |
| Nb–O | 2.193 | 2 | 0.0032 | 0.0035 | 0.0043 | 0.0055 | 0.0075 | 0.0097 | 33% |
| Nb–O | 2.216 | 2 | 0.0033 | 0.0036 | 0.0044 | 0.0056 | 0.0077 | 0.0099 | 34% |
| Nb–O | 2.229 | 2 | 0.0035 | 0.0037 | 0.0047 | 0.0060 | 0.0083 | 0.0107 | 30% |
| Nb–O | 2.230 | 2 | 0.0035 | 0.0037 | 0.0047 | 0.0060 | 0.0083 | 0.0107 | 30% |
| Nb–O | 2.244 | 2 | 0.0036 | 0.0039 | 0.0050 | 0.0065 | 0.0090 | 0.0116 | 28% |
| Eu–O | 2.317 | 2 | 0.0030 | 0.0032 | 0.0038 | 0.0048 | 0.0065 | 0.0083 | 48% |
| Eu–O | 2.320 | 2 | 0.0029 | 0.0031 | 0.0038 | 0.0048 | 0.0065 | 0.0083 | 39% |
| Eu–O | 2.321 | 2 | 0.0031 | 0.0032 | 0.0039 | 0.0048 | 0.0065 | 0.0084 | 48% |
| Eu–O | 2.322 | 2 | 0.0031 | 0.0032 | 0.0039 | 0.0048 | 0.0066 | 0.0084 | 48% |
| Eu–O | 2.324 | 2 | 0.0028 | 0.0030 | 0.0036 | 0.0046 | 0.0062 | 0.0079 | 39% |
| Eu–O | 2.326 | 2 | 0.0029 | 0.0031 | 0.0038 | 0.0047 | 0.0064 | 0.0082 | 42% |
| Eu–O | 2.329 | 2 | 0.0029 | 0.0031 | 0.0038 | 0.0048 | 0.0065 | 0.0084 | 41% |
| Eu–O | 2.329 | 2 | 0.0029 | 0.0031 | 0.0038 | 0.0047 | 0.0064 | 0.0082 | 42% |
| Eu–O | 2.334 | 2 | 0.0028 | 0.0030 | 0.0037 | 0.0046 | 0.0062 | 0.0079 | 41% |
| Eu–O | 2.347 | 2 | 0.0033 | 0.0034 | 0.0042 | 0.0053 | 0.0072 | 0.0092 | 45% |
| Eu–O | 2.356 | 2 | 0.0034 | 0.0036 | 0.0046 | 0.0059 | 0.0081 | 0.0104 | 43% |
| Eu–O | 2.398 | 2 | 0.0029 | 0.0032 | 0.0042 | 0.0054 | 0.0074 | 0.0095 | 34% |
| Eu–O | 2.399 | 2 | 0.0037 | 0.0040 | 0.0051 | 0.0067 | 0.0093 | 0.0120 | 37% |
| Eu–O | 2.411 | 2 | 0.0031 | 0.0035 | 0.0045 | 0.0059 | 0.0082 | 0.0105 | 31% |
| Eu–O | 2.412 | 2 | 0.0031 | 0.0035 | 0.0045 | 0.0059 | 0.0081 | 0.0105 | 32% |
| Eu–O | 2.415 | 2 | 0.0031 | 0.0035 | 0.0046 | 0.0059 | 0.0082 | 0.0106 | 31% |
| Eu–O | 2.439 | 2 | 0.0033 | 0.0039 | 0.0054 | 0.0073 | 0.0102 | 0.0133 | 30% |
| Eu–O | 2.462 | 2 | 0.0036 | 0.0043 | 0.0061 | 0.0083 | 0.0117 | 0.0153 | 23% |
| Eu–O | 2.475 | 2 | 0.0042 | 0.0048 | 0.0065 | 0.0087 | 0.0124 | 0.0161 | 22% |
| Eu–O | 2.487 | 2 | 0.0044 | 0.0050 | 0.0070 | 0.0094 | 0.0134 | 0.0176 | 19% |
| Eu–O | 2.487 | 2 | 0.0041 | 0.0045 | 0.0060 | 0.0080 | 0.0113 | 0.0147 | 23% |
| Eu–O | 2.503 | 2 | 0.0042 | 0.0047 | 0.0065 | 0.0087 | 0.0124 | 0.0161 | 21% |
| Eu–O | 2.503 | 2 | 0.0042 | 0.0048 | 0.0065 | 0.0088 | 0.0124 | 0.0162 | 20% |
| Eu–O | 2.504 | 2 | 0.0042 | 0.0047 | 0.0065 | 0.0087 | 0.0123 | 0.0160 | 21% |

Where a shell is narrow, a measurement sees its thermal σ² and the static variance of its lengths added together. By kind, and split at any gap of over 0.2 Å, these are:

| Pair | Contacts in the primitive cell | Mean length (Å) | Static variance (Å²) | Thermal σ² at 20 K (Å²) | At 300 K | Range of lengths (Å) | Range of σ² at 300 K |
| --- | --- | --- | --- | --- | --- | --- | --- |
| Cr–O | 12 | 1.990 | 0.0004 | 0.0029 | 0.0038 | 1.961 to 2.006 | 0.0034 to 0.0040 |
| Nb–O | 48 | 2.014 | 0.0200 | 0.0025 | 0.0036 | 1.836 to 2.244 | 0.0020 to 0.0065 |
| Eu–O | 48 | 2.397 | 0.0048 | 0.0034 | 0.0063 | 2.317 to 2.504 | 0.0046 to 0.0094 |

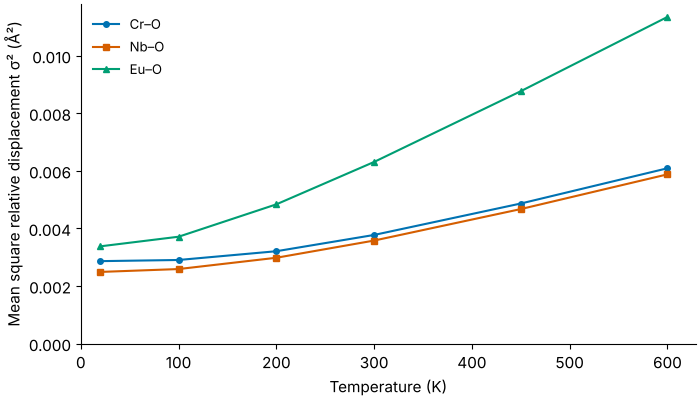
The mean σ² of each kind of near contact in S3. A stiff bond has a small value that rises slowly.

#### Pair distribution

Every pair within 13.5 Å adds a Gaussian of variance σ² at its distance. With ρᵢⱼ(r) the pairs of two elements per Å and per atom, each counted from both of its atoms, ρ the atoms per Å³ and w an element's weight, G(r) = Σ wᵢ·wⱼ·ρᵢⱼ(r)/(⟨w⟩²·r) − 4πr·ρ. Here ρ = 1/12.028. For X-rays w is taken as the atomic number, and for neutrons it is the natural element's scattering length in pymatgen's table. At 300 K, in 1/Å²:

| r (Å) | X-rays | neutrons |
| --- | --- | --- |
| 1.20 | −1.25 | −1.25 |
| 1.30 | −1.36 | −1.36 |
| 1.40 | −1.46 | −1.46 |
| 1.50 | −1.57 | −1.57 |
| 1.60 | −1.67 | −1.67 |
| 1.70 | −1.77 | −1.76 |
| 1.80 | −0.76 | −0.22 |
| 1.90 | 0.36 | 1.45 |
| 2.00 | 0.33 | 1.38 |
| 2.10 | −1.23 | −0.80 |
| 2.20 | −0.68 | −0.16 |
| 2.30 | 1.06 | 1.30 |
| 2.40 | 1.04 | 1.47 |
| 2.50 | −0.62 | 0.04 |
| 2.60 | −1.87 | −0.62 |
| 2.70 | −2.17 | 0.81 |
| 2.80 | −2.24 | 1.31 |
| 2.90 | −2.37 | 0.97 |
| 3.00 | −2.36 | 0.22 |
| 3.10 | −2.36 | −0.89 |
| 3.20 | −2.58 | −1.58 |
| 3.30 | −1.09 | −1.50 |
| 3.40 | 1.93 | −1.04 |
| 3.50 | 4.55 | −0.66 |
| 3.60 | 4.04 | −0.48 |
| 3.70 | 2.99 | −0.55 |
| 3.80 | 3.76 | −0.56 |
| 3.90 | 6.32 | 0.79 |
| 4.00 | 5.11 | 2.72 |
| 4.10 | 1.92 | 2.79 |
| 4.20 | −0.36 | 0.37 |
| 4.30 | −1.14 | −0.74 |
| 4.40 | −1.06 | 0.12 |
| 4.50 | −1.31 | 0.50 |
| 4.60 | −2.07 | −0.15 |
| 4.70 | −2.26 | −0.35 |
| 4.80 | −2.05 | −0.17 |
| 4.90 | −1.84 | 0.22 |
| 5.00 | −2.83 | −0.83 |
| 5.10 | −1.69 | −0.77 |
| 5.20 | 2.04 | 0.73 |
| 5.30 | 0.01 | 0.13 |
| 5.40 | −2.16 | −0.62 |
| 5.50 | −0.49 | 0.06 |
| 5.60 | −1.39 | −0.25 |
| 5.70 | −2.28 | −0.83 |
| 5.80 | −1.74 | −0.43 |
| 5.90 | −1.25 | 0.08 |
| 6.00 | −0.77 | −0.22 |
| 6.10 | 0.27 | −1.04 |
| 6.20 | 2.19 | −0.72 |
| 6.30 | 2.87 | −0.04 |
| 6.40 | 2.06 | 0.57 |
| 6.50 | 2.22 | 0.97 |
| 6.60 | 1.94 | 0.45 |
| 6.70 | 1.55 | 0.43 |
| 6.80 | 1.67 | 0.38 |
| 6.90 | 1.88 | 0.66 |
| 7.00 | 1.53 | 0.59 |
| 7.10 | −1.05 | −0.40 |
| 7.20 | −2.84 | −0.82 |
| 7.30 | −2.80 | −0.44 |
| 7.40 | −1.75 | 0.10 |
| 7.50 | 1.70 | 1.29 |
| 7.60 | 5.16 | 2.45 |
| 7.70 | 1.90 | 1.24 |
| 7.80 | −1.97 | −0.52 |
| 7.90 | −2.75 | −1.21 |
| 8.00 | −1.27 | −0.54 |

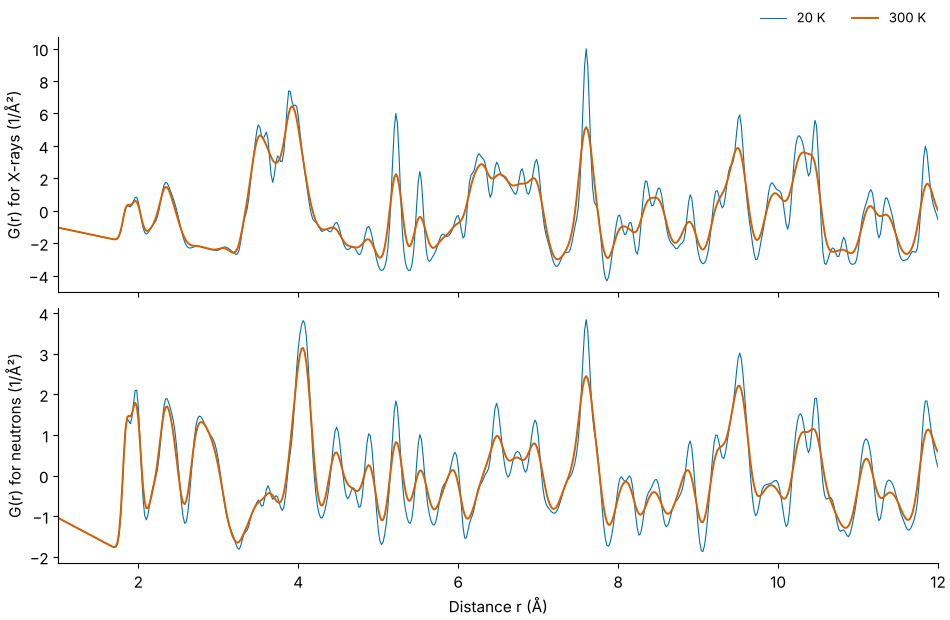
The reduced pair distribution function of S3 at 20 and 300 K, weighted for X-rays and for neutrons. The peaks' widths come from harmonic vibration alone, with no instrument's blur.

#### Kinetic energies and isotopes

An atom's kinetic energy K is half of its share of every mode's energy, and its mean force constant is its mass times its mean square angular frequency. K exceeds the classical 3kT/2 by an amount that, when hot, goes as the force constant over the mass, so among one element's sites the stiffest draws the heavy isotopes most. Modes too soft to count elsewhere are given their classical energy here. For a nominal isotope one unit heavier than the element's mean mass m, whether or not it has one, ln β = (K/kT − 3/2)/(m + 1), to first order in the mass. For the first site below at 300 K that is (55.064/25.852 − 1.5)/(16.00 + 1) = 37.06×10⁻³. Between two phases at equilibrium the difference of their 1000 ln β is the vibrational part of the fractionation, per thousand. In the heaviest elements the nucleus's size matters more.

| Element | Atoms | Nearest neighbour (Å) | K at 20 K (meV) | K at 300 K | K at 600 K | Force constant (N/m) | 1000 ln β at 300 K | At 600 K |
| --- | --- | --- | --- | --- | --- | --- | --- | --- |
| O | 2 | 1.909 | 43.008 | 55.064 | 86.473 | 234 | 37.06 | 10.15 |
| O | 2 | 1.851 | 41.102 | 54.336 | 86.128 | 226 | 35.40 | 9.75 |
| O | 2 | 2.013 | 42.744 | 54.465 | 86.045 | 222 | 35.70 | 9.66 |
| O | 2 | 1.981 | 41.790 | 54.037 | 85.823 | 216 | 34.72 | 9.41 |
| O | 2 | 1.836 | 40.450 | 54.020 | 85.978 | 222 | 34.68 | 9.58 |
| O | 2 | 1.854 | 40.129 | 53.724 | 85.774 | 216 | 34.01 | 9.35 |
| O | 2 | 1.961 | 41.794 | 54.212 | 85.950 | 220 | 35.12 | 9.55 |
| O | 2 | 1.968 | 41.635 | 53.977 | 85.799 | 216 | 34.59 | 9.38 |
| O | 2 | 1.851 | 41.097 | 54.326 | 86.121 | 226 | 35.38 | 9.75 |
| O | 2 | 1.907 | 43.054 | 55.099 | 86.495 | 235 | 37.14 | 10.17 |
| O | 2 | 1.970 | 41.803 | 54.073 | 85.853 | 217 | 34.80 | 9.44 |
| O | 2 | 2.000 | 42.729 | 54.455 | 86.043 | 222 | 35.67 | 9.66 |
| O | 2 | 1.854 | 41.137 | 54.317 | 86.111 | 225 | 35.36 | 9.73 |
| O | 2 | 1.837 | 41.481 | 54.594 | 86.300 | 231 | 35.99 | 9.95 |
| O | 2 | 1.970 | 41.832 | 54.091 | 85.863 | 217 | 34.85 | 9.45 |
| O | 2 | 1.964 | 41.840 | 54.225 | 85.954 | 220 | 35.15 | 9.55 |
| Cr | 2 | 1.961 | 28.694 | 46.408 | 81.546 | 334 | 5.57 | 1.46 |
| Nb | 2 | 1.836 | 23.812 | 45.053 | 80.908 | 507 | 2.58 | 0.69 |
| Nb | 2 | 1.851 | 24.904 | 45.680 | 81.263 | 562 | 2.84 | 0.76 |
| Nb | 2 | 1.851 | 25.039 | 45.731 | 81.292 | 566 | 2.86 | 0.77 |
| Nb | 2 | 1.837 | 23.911 | 45.072 | 80.917 | 508 | 2.59 | 0.69 |
| Eu | 2 | 2.321 | 13.514 | 40.646 | 78.510 | 232 | 0.47 | 0.12 |
| Eu | 2 | 2.320 | 12.424 | 40.384 | 78.376 | 199 | 0.41 | 0.10 |
| Eu | 2 | 2.317 | 13.465 | 40.636 | 78.505 | 230 | 0.47 | 0.12 |

### Limits

The motion is harmonic, so the peaks are symmetric. These values have no error bar of their own. The potential has no spins, so magnetic order, its heat capacity and its coupling to the lattice are left out. No separate long-range electric term is added to the phonons, so the splitting of longitudinal from transverse optical modes is missing at Γ and rough near it. Neutrons are strongly absorbed by natural Eu, and that absorption is left out.

## Thermoelectric transport in Eu3Nb4CrO16 (S3)

The bands are VASP's, in r²SCAN, with a Hubbard U where the polymorph has one.

The values are those of state S3, which stands for the polymorph. The bands, and any rates of scattering, are those of the calculation of the carriers.

### From the bands alone

The Seebeck coefficient S is the mean entropy that a carrier takes with it, over its charge. It depends on how the time between collisions changes with energy, and not on its size, so with few carriers, all of one kind, the bands nearly settle it. Rigid bands are filled to each doping. Two simple models show how much it hangs on the scattering: one time for all carriers, and a rate in proportion to the density of states, as sound waves give. σ/τ is the conductivity for each second of that one time. A mean S is tr(σS)/tr σ, in which each direction counts by its conductivity, so off-diagonal terms can put it outside the three entries shown. The second model's rate can turn the sign of S, which is that model's doing and no prediction. Where heat excites about as many carriers as the doping gives, electrons and holes cancel in S, which then hangs on the gap and on the ratio of their times.

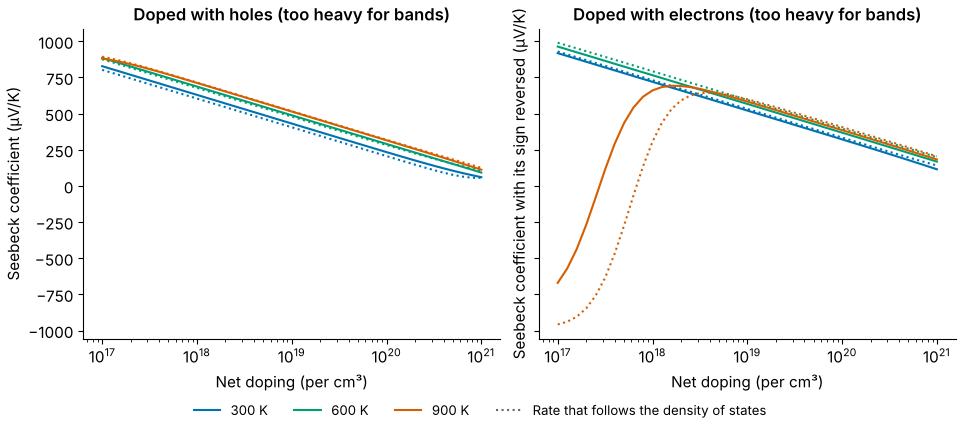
The Seebeck coefficient of Eu3Nb4CrO16 (S3) from its bands alone, for grains side by side. Solid lines give every carrier the same time between collisions, and dotted ones a rate of scattering in proportion to the density of states. Where the carriers are too heavy for bands, the values are only formal.

With holes, which are too heavy for band transport, so that these are formal values, BoltzTraP2's sums give the following, with S in μV/K:

| T (K) | Net doping per cm³ | Fermi level into the band (eV) | S xx | S yy | S zz | Mean S | Mean S in the second model | σ/τ (S/(m s)) |
| --- | --- | --- | --- | --- | --- | --- | --- | --- |
| 300 | 10¹⁷ | −0.201 | +873 | +813 | +855 | +828 | +803 | 2.28×10¹⁴ |
| 300 | 3×10¹⁷ | −0.173 | +779 | +718 | +761 | +733 | +708 | 6.84×10¹⁴ |
| 300 | 10¹⁸ | −0.142 | +675 | +615 | +657 | +630 | +604 | 2.28×10¹⁵ |
| 300 | 3×10¹⁸ | −0.113 | +580 | +520 | +562 | +535 | +509 | 6.83×10¹⁵ |
| 300 | 10¹⁹ | −0.082 | +477 | +416 | +459 | +431 | +406 | 2.27×10¹⁶ |
| 300 | 3×10¹⁹ | −0.052 | +383 | +321 | +365 | +337 | +311 | 6.78×10¹⁶ |
| 300 | 10²⁰ | −0.017 | +281 | +217 | +263 | +234 | +206 | 2.20×10¹⁷ |
| 300 | 3×10²⁰ | +0.022 | +187 | +122 | +176 | +143 | +113 | 6.11×10¹⁷ |
| 300 | 10²¹ | +0.085 | +74 | +34 | +84 | +60 | +56 | 1.51×10¹⁸ |
| 600 | 10¹⁷ | −0.446 | +932 | +867 | +908 | +885 | +876 | 1.67×10¹⁴ |
| 600 | 3×10¹⁷ | −0.389 | +837 | +773 | +814 | +791 | +781 | 5.00×10¹⁴ |
| 600 | 10¹⁸ | −0.327 | +734 | +669 | +710 | +687 | +677 | 1.67×10¹⁵ |
| 600 | 3×10¹⁸ | −0.270 | +639 | +574 | +615 | +592 | +583 | 4.99×10¹⁵ |
| 600 | 10¹⁹ | −0.207 | +535 | +470 | +511 | +489 | +479 | 1.66×10¹⁶ |
| 600 | 3×10¹⁹ | −0.150 | +440 | +376 | +417 | +394 | +385 | 4.96×10¹⁶ |
| 600 | 10²⁰ | −0.084 | +337 | +272 | +312 | +290 | +282 | 1.62×10¹⁷ |
| 600 | 3×10²⁰ | −0.020 | +242 | +178 | +216 | +196 | +192 | 4.58×10¹⁷ |
| 600 | 10²¹ | +0.072 | +143 | +79 | +104 | +92 | +107 | 1.25×10¹⁸ |
| 900 | 10¹⁷ | −0.690 | +931 | +874 | +888 | +880 | +894 | 1.61×10¹⁴ |
| 900 | 3×10¹⁷ | −0.617 | +873 | +798 | +826 | +812 | +816 | 4.07×10¹⁴ |
| 900 | 10¹⁸ | −0.526 | +775 | +698 | +728 | +712 | +715 | 1.32×10¹⁵ |
| 900 | 3×10¹⁸ | −0.441 | +681 | +603 | +634 | +618 | +621 | 3.96×10¹⁵ |
| 900 | 10¹⁹ | −0.347 | +577 | +500 | +530 | +514 | +517 | 1.32×10¹⁶ |
| 900 | 3×10¹⁹ | −0.261 | +482 | +405 | +435 | +419 | +422 | 3.93×10¹⁶ |
| 900 | 10²⁰ | −0.165 | +379 | +301 | +331 | +315 | +319 | 1.29×10¹⁷ |
| 900 | 3×10²⁰ | −0.072 | +285 | +206 | +234 | +220 | +226 | 3.69×10¹⁷ |
| 900 | 10²¹ | +0.052 | +186 | +101 | +122 | +112 | +126 | 1.04×10¹⁸ |

With four different tenths of the k-points left out of the fit, the mean S at 300 K and 10¹⁹ holes per cm³ is +430.3, +431.2, +430.9 and +430.8.

With electrons, which are too heavy for band transport, so that these are formal values, BoltzTraP2's sums give the following, with S in μV/K:

| T (K) | Net doping per cm³ | Fermi level into the band (eV) | S xx | S yy | S zz | Mean S | Mean S in the second model | σ/τ (S/(m s)) |
| --- | --- | --- | --- | --- | --- | --- | --- | --- |
| 300 | 10¹⁷ | −0.252 | −961 | −913 | −920 | −918 | −929 | 1.33×10¹³ |
| 300 | 3×10¹⁷ | −0.224 | −867 | −818 | −825 | −823 | −835 | 3.98×10¹³ |
| 300 | 10¹⁸ | −0.192 | −763 | −714 | −721 | −720 | −731 | 1.32×10¹⁴ |
| 300 | 3×10¹⁸ | −0.164 | −668 | −620 | −627 | −625 | −636 | 3.97×10¹⁴ |
| 300 | 10¹⁹ | −0.133 | −564 | −516 | −523 | −521 | −533 | 1.32×10¹⁵ |
| 300 | 3×10¹⁹ | −0.104 | −470 | −421 | −428 | −426 | −438 | 3.94×10¹⁵ |
| 300 | 10²⁰ | −0.073 | −366 | −317 | −323 | −322 | −334 | 1.29×10¹⁶ |
| 300 | 3×10²⁰ | −0.043 | −271 | −222 | −226 | −225 | −240 | 3.65×10¹⁶ |
| 300 | 10²¹ | −0.005 | −174 | −119 | −114 | −115 | −142 | 9.83×10¹⁶ |
| 600 | 10¹⁷ | −0.531 | −1040 | −967 | −963 | −964 | −990 | 7.38×10¹² |
| 600 | 3×10¹⁷ | −0.474 | −946 | −873 | −868 | −869 | −897 | 2.21×10¹³ |
| 600 | 10¹⁸ | −0.412 | −842 | −769 | −765 | −765 | −793 | 7.38×10¹³ |
| 600 | 3×10¹⁸ | −0.355 | −747 | −674 | −670 | −671 | −698 | 2.21×10¹⁴ |
| 600 | 10¹⁹ | −0.293 | −643 | −571 | −566 | −567 | −595 | 7.36×10¹⁴ |
| 600 | 3×10¹⁹ | −0.236 | −549 | −476 | −471 | −472 | −500 | 2.20×10¹⁵ |
| 600 | 10²⁰ | −0.173 | −445 | −372 | −367 | −368 | −396 | 7.26×10¹⁵ |
| 600 | 3×10²⁰ | −0.114 | −351 | −277 | −272 | −273 | −302 | 2.11×10¹⁶ |
| 600 | 10²¹ | −0.043 | −248 | −173 | −167 | −168 | −199 | 6.27×10¹⁶ |
| 900 | 10¹⁷ | −0.804 | +490 | +848 | +520 | +671 | +958 | 3.47×10¹³ |
| 900 | 3×10¹⁷ | −0.731 | −354 | +330 | −277 | −69 | +666 | 2.74×10¹³ |
| 900 | 10¹⁸ | −0.640 | −767 | −526 | −704 | −660 | −306 | 5.64×10¹³ |
| 900 | 3×10¹⁸ | −0.555 | −738 | −656 | −679 | −674 | −638 | 1.60×10¹⁴ |
| 900 | 10¹⁹ | −0.461 | −643 | −582 | −584 | −583 | −599 | 5.28×10¹⁴ |
| 900 | 3×10¹⁹ | −0.376 | −548 | −490 | −490 | −490 | −510 | 1.58×10¹⁵ |
| 900 | 10²⁰ | −0.282 | −444 | −386 | −386 | −386 | −407 | 5.22×10¹⁵ |
| 900 | 3×10²⁰ | −0.194 | −349 | −290 | −290 | −290 | −312 | 1.53×10¹⁶ |
| 900 | 10²¹ | −0.092 | −240 | −182 | −183 | −183 | −204 | 4.68×10¹⁶ |

With four different tenths of the k-points left out of the fit, the mean S at 300 K and 10¹⁹ electrons per cm³ is −521.1, −521.1, −521.1 and −521.1.

### Limits

The error bar on a Seebeck coefficient from the bands alone is its largest change when a tenth of the k-points is left out of the fit. That covers the sampling alone, and not the functional or the model. U − J is 2.9 eV on Cr d, as fixed by matching half of HSE06's gap in this compound; 5.6 eV on Eu f, as fixed by matching HSE06's gap in this compound. In the run that relaxed it, with no Hubbard term, the cell was a metal. The moments were started opposed, as in the lowest of the calculated orders, with a net 18 μB, and the cell ended with 18.0. That state is kept at every temperature. That parts the two spins' edges by 801 meV for holes and 3 meV for electrons. Once heat disorders the moments both spins would count alike, which can double a band's effective density of states and add up to (k/e) ln 2 to the size of its Seebeck coefficient. Spin–orbit coupling is left out, though it's strong in the open f shell of Eu. So the moments are of spin alone, and wherever f states carry the current these values may be off by far more than their error bars. Any open shell's filling is the one in which the run settled, and wasn't compared with others. No power factor is given. Moments that heat has disordered would scatter the carriers and change their bands, which this calculation leaves out. The holes are so heavy that they may hop, and the Seebeck coefficient of a band then doesn't apply. The electrons are so heavy that they may hop, and the Seebeck coefficient of a band then doesn't apply. The bands are taken as rigid, and as they are at 0 K. Whether the crystal can be doped so far, or survives these temperatures, isn't decided here.
